# Simulated properties of RbMgAuBr4, polymorph S7

The nominal charges in RbMgAuBr4 are Rb +1, Mg +2, Au +1 and Br -1. A structure search gave the polymorphs and their orderings their names. “The learned potential” is the interatomic potential of that search. Our DFT code, like VASP, is a plane-wave DFT code. These logs supplement a report on the compound, whose other calculations supply the inputs that aren't derived here.

S7, an ordered state, as relaxed in r²SCAN+rVV10 with no U, in fractional coordinates:
P1; a 6.756, b 9.849, c 13.019, α 104.6, β 92.1, γ 90.2
Rb 0.091 0.382 0.702
Rb 0.613 0.570 0.284
Rb 0.814 0.085 0.297
Rb 0.366 0.944 0.695
Mg 0.700 0.293 0.935
Mg 0.216 0.681 0.038
Mg 0.189 0.184 0.042
Mg 0.687 0.796 0.950
Au 0.182 0.882 0.367
Au 0.959 0.744 0.497
Au 0.745 0.597 0.625
Au 0.254 0.390 0.378
Br 0.569 0.279 0.749
Br 0.104 0.665 0.232
Br 0.332 0.187 0.237
Br 0.823 0.809 0.763
Br 0.718 0.383 0.485
Br 0.246 0.600 0.526
Br 0.673 0.884 0.473
Br 0.227 0.106 0.496
Br 0.880 0.557 0.946
Br 0.381 0.423 0.036
Br 0.022 0.923 0.049
Br 0.518 0.057 0.960
Br 0.874 0.310 0.127
Br 0.361 0.677 0.854
Br 0.024 0.159 0.858
Br 0.539 0.809 0.134
Rb has 8 or 9 Br at 3.38–4.10 Å (uncounted ones from 4.11); Mg has 6 Br at 2.52–2.83 Å; Au has 2 Br at 2.42–2.48 Å.
By those neighbours, the Rb polyhedra share corners, edges and faces with one another and form sheets; the Mg polyhedra share corners and edges with one another and form sheets; the Au polyhedra share corners with one another and form isolated groups. All the bonds between cations and anions together form a three-dimensional network.

A calculation below may use another cell or other axes, or relax the structure again.

## Charges and bonding of RbMgAuBr4 in polymorph S7

It is one ordered structure, in space group P1.

Bader's analysis divides space at the surfaces across which the electron density has no gradient, so that each nucleus has a basin. The basins were found in the density of all electrons, rebuilt from the projector-augmented waves, with the weights of Yu and Trinkle in critic2. The smooth valence density was then added up in them, since a grid can't resolve the cusps at the nuclei.

The cell has 28 atoms, and these vectors in Å, which fix the axes x, y and z and all fractional coordinates: a₁ = (6.7561, -0.0099, -0.0040); a₂ = (-0.0170, 9.8494, 0.0246); a₃ = (-0.4760, -3.3217, 12.5786). The density is that of r²SCAN+rVV10 in VASP at 600 eV, on a 3×2×2 mesh of k-points, and is tabulated on a grid of 120×180×240 points.

```
       N       E                     dE             d eps       ncg     rms          rms(c)
DAV:   1    -0.523327451193E+03   -0.52333E+03   -0.60312E+00  3405   0.186E+01    0.236E+01
DAV:   2    -0.523337702106E+03   -0.10251E-01   -0.94498E-01  3930   0.409E+00    0.205E+01
DAV:   3    -0.523306028571E+03    0.31674E-01   -0.54285E-01  4080   0.421E+00    0.296E+01
DAV:   4    -0.523282353844E+03    0.23675E-01   -0.23457E-01  3840   0.205E+00    0.588E+00
DAV:   5    -0.523283754427E+03   -0.14006E-02   -0.57631E-02  4695   0.721E-01    0.102E+00
DAV:   6    -0.523282880292E+03    0.87413E-03   -0.67372E-03  4440   0.317E-01    0.653E-01
DAV:   7    -0.523282343111E+03    0.53718E-03   -0.17397E-03  4530   0.198E-01    0.110E-01
DAV:   8    -0.523282237913E+03    0.10520E-03   -0.53101E-04  4530   0.942E-02    0.777E-02
DAV:   9    -0.523282198433E+03    0.39480E-04   -0.89701E-05  3840   0.489E-02    0.206E-01
DAV:  10    -0.523282192138E+03    0.62947E-05   -0.37968E-05  3045   0.267E-02
   1 F= -.52328219E+03 E0= -.52328219E+03  d E =-.109151E-21
```

This is critic2's table, with the atoms in order of atomic number. Volumes are in bohr³, each of 0.14818 Å³. The last column has the valence electrons in each basin, and the columns cp, ncp and mult, which label the sites, aren't used. Nor are Pop and Lap, the sums of the whole density and its Laplacian, which the cusps spoil.

```
* Integrated atomic properties
# Integrable properties 1 to 4
# Id   cp   ncp   Name  Z   mult     Volume            Pop             Lap          electrons
  1    1    1      Mg   12  --   4.18689998E+01  1.02997285E+01 -3.26996244E-01  3.32836007E-01
  2    2    2      Mg   12  --   4.15939548E+01  1.03112987E+01  1.85571116E-01  3.32015133E-01
  3    3    3      Mg   12  --   4.14124779E+01  1.03344637E+01  1.63732031E-01  3.32842297E-01
  4    4    4      Mg   12  --   4.14155669E+01  1.02351192E+01  2.22471263E-01  3.32809552E-01
  5    5    5      Br   35  --   2.93098799E+02  3.46539713E+01 -7.92018431E-01  7.81694071E+00
  6    6    6      Br   35  --   2.25390623E+02  3.44097055E+01 -1.72214580E+00  7.52069188E+00
  7    7    7      Br   35  --   2.31704222E+02  3.64101441E+01 -2.95336789E+00  7.51656049E+00
  8    8    8      Br   35  --   2.35577437E+02  3.45926561E+01 -4.86336735E-01  7.51257275E+00
  9    9    9      Br   35  --   2.56827226E+02  3.65343597E+01  2.27403725E-01  7.46810667E+00
  10   10   10     Br   35  --   2.13074634E+02  3.43875044E+01  1.38482164E-01  7.29105300E+00
  11   11   11     Br   35  --   2.62105259E+02  3.45704239E+01  3.30556115E-02  7.45420169E+00
  12   12   12     Br   35  --   2.62174622E+02  3.90678833E+01  2.02184358E+00  7.46580565E+00
  13   13   13     Br   35  --   2.46124234E+02  3.50003413E+01  1.21597504E+00  7.84959607E+00
  14   14   14     Br   35  --   2.42727929E+02  3.50533740E+01 -9.69474817E-01  7.85109249E+00
  15   15   15     Br   35  --   2.43499187E+02  3.57573039E+01  3.91029920E+00  7.84594758E+00
  16   16   16     Br   35  --   2.39670191E+02  3.56786789E+01  1.02901061E-01  7.84915703E+00
  17   17   17     Br   35  --   2.50078022E+02  3.52474923E+01 -4.98992107E-01  7.82960129E+00
  18   18   18     Br   35  --   2.61280288E+02  3.71180203E+01  3.39073130E+00  7.82967981E+00
  19   19   19     Br   35  --   2.59038974E+02  3.56307033E+01 -3.65522427E-01  7.82754065E+00
  20   20   20     Br   35  --   2.50986540E+02  3.47202405E+01  3.74584636E-01  7.82890278E+00
  21   21   21     Rb   37  --   1.93679457E+02  3.53824784E+01 -3.37095238E-01  8.14306385E+00
  22   22   22     Rb   37  --   1.83581631E+02  3.48225022E+01  1.06230485E-01  8.15309739E+00
  23   23   23     Rb   37  --   1.90770846E+02  3.49598558E+01  2.23095361E-02  8.14261435E+00
  24   24   24     Rb   37  --   1.92114836E+02  4.41036212E+01 -1.32160394E+00  8.14247332E+00
  25   25   25     Au   79  --   1.87933129E+02  8.36047925E+01 -1.42253660E+00  1.88472874E+01
  26   26   26     Au   79  --   1.75912433E+02  7.93114118E+01 -6.87817258E-01  1.88388460E+01
  27   27   27     Au   79  --   1.89945900E+02  7.55296870E+01  3.76107915E-01  1.88385408E+01
  28   28   28     Au   79  --   1.98506568E+02  7.54576849E+01 -6.07791168E-01  1.88061231E+01
------------------------------------------------------------------------------------------------
  Sum                            5.65209399E+03  1.07318545E+03  1.72449832E-11  2.32000000E+02
```

critic2 took 12.7 s, reading the grids included, with 16 threads (Intel(R) Xeon(R) Processor).

The basins hold 232.000 of the cell's 232 valence electrons, and fill 837.55 of its 837.55 Å³. An atom's charge is the valence count that the calculation gives it, less the electrons N in its basin. Its radius is that of a sphere of the basin's volume.

| Site | Atoms | Fractional position | Valence | N | Charge (e) | Volume (Å³) | Radius (Å) |
| --- | --- | --- | --- | --- | --- | --- | --- |
| Rb1 | 1 | 0.091 0.382 0.702 | 9 | 8.143 | +0.857 | 28.70 | 1.90 |
| Rb2 | 1 | 0.613 0.570 0.284 | 9 | 8.153 | +0.847 | 27.20 | 1.87 |
| Rb3 | 1 | 0.814 0.085 0.297 | 9 | 8.143 | +0.857 | 28.27 | 1.89 |
| Rb4 | 1 | 0.366 0.944 0.695 | 9 | 8.143 | +0.857 | 28.47 | 1.89 |
| Mg1 | 1 | 0.700 0.293 0.935 | 2 | 0.333 | +1.667 | 6.20 | 1.14 |
| Mg2 | 1 | 0.216 0.681 0.038 | 2 | 0.332 | +1.668 | 6.16 | 1.14 |
| Mg3 | 1 | 0.189 0.184 0.042 | 2 | 0.333 | +1.667 | 6.14 | 1.14 |
| Mg4 | 1 | 0.687 0.796 0.950 | 2 | 0.333 | +1.667 | 6.14 | 1.14 |
| Au1 | 1 | 0.182 0.882 0.367 | 19 | 18.847 | +0.153 | 27.85 | 1.88 |
| Au2 | 1 | 0.959 0.744 0.497 | 19 | 18.839 | +0.161 | 26.07 | 1.84 |
| Au3 | 1 | 0.745 0.597 0.625 | 19 | 18.838 | +0.162 | 28.15 | 1.89 |
| Au4 | 1 | 0.254 0.390 0.378 | 19 | 18.806 | +0.194 | 29.42 | 1.91 |
| Br1 | 1 | 0.569 0.279 0.749 | 7 | 7.817 | -0.817 | 43.43 | 2.18 |
| Br2 | 1 | 0.104 0.665 0.232 | 7 | 7.521 | -0.521 | 33.40 | 2.00 |
| Br3 | 1 | 0.332 0.187 0.237 | 7 | 7.517 | -0.517 | 34.33 | 2.02 |
| Br4 | 1 | 0.823 0.809 0.763 | 7 | 7.513 | -0.513 | 34.91 | 2.03 |
| Br5 | 1 | 0.718 0.383 0.485 | 7 | 7.468 | -0.468 | 38.06 | 2.09 |
| Br6 | 1 | 0.246 0.600 0.526 | 7 | 7.291 | -0.291 | 31.57 | 1.96 |
| Br7 | 1 | 0.673 0.884 0.473 | 7 | 7.454 | -0.454 | 38.84 | 2.10 |
| Br8 | 1 | 0.227 0.106 0.496 | 7 | 7.466 | -0.466 | 38.85 | 2.10 |
| Br9 | 1 | 0.880 0.557 0.946 | 7 | 7.850 | -0.850 | 36.47 | 2.06 |
| Br10 | 1 | 0.382 0.423 0.036 | 7 | 7.851 | -0.851 | 35.97 | 2.05 |
| Br11 | 1 | 0.022 0.923 0.049 | 7 | 7.846 | -0.846 | 36.08 | 2.05 |
| Br12 | 1 | 0.518 0.057 0.960 | 7 | 7.849 | -0.849 | 35.52 | 2.04 |
| Br13 | 1 | 0.874 0.310 0.127 | 7 | 7.830 | -0.830 | 37.06 | 2.07 |
| Br14 | 1 | 0.361 0.677 0.854 | 7 | 7.830 | -0.830 | 38.72 | 2.10 |
| Br15 | 1 | 0.024 0.159 0.858 | 7 | 7.827 | -0.827 | 38.39 | 2.09 |
| Br16 | 1 | 0.539 0.809 0.134 | 7 | 7.829 | -0.829 | 37.19 | 2.07 |

For an error bar the charges were found again in r²SCAN with lighter settings: 500 eV, a 2×2×1 mesh, a grid of 96×144×180 points and no rVV10.

```
* Integrated atomic properties
# Integrable properties 1 to 4
# Id   cp   ncp   Name  Z   mult     Volume            Pop             Lap          electrons
  1    1    1      Mg   12  --   4.19920678E+01  1.02741480E+01  1.24046208E-01  3.33568743E-01
  2    2    2      Mg   12  --   4.17619146E+01  1.04194900E+01 -1.35343127E+00  3.33148412E-01
  3    3    3      Mg   12  --   4.15711884E+01  1.01471533E+01 -7.97522245E-01  3.33799593E-01
  4    4    4      Mg   12  --   4.15822922E+01  1.04271870E+01 -1.18292277E+00  3.33967368E-01
  5    5    5      Br   35  --   2.92785126E+02  3.46543610E+01  4.72079421E-01  7.81643225E+00
  6    6    6      Br   35  --   2.25057883E+02  4.01128585E+01 -1.68221568E+00  7.51975322E+00
  7    7    7      Br   35  --   2.31376909E+02  3.50066885E+01  7.89165891E-01  7.51540137E+00
  8    8    8      Br   35  --   2.35147566E+02  3.40327994E+01  4.98192718E-01  7.51137990E+00
  9    9    9      Br   35  --   2.56806151E+02  3.93603849E+01 -3.08253996E+00  7.46908224E+00
  10   10   10     Br   35  --   2.13161642E+02  3.36868304E+01  1.01847384E+00  7.29167251E+00
  11   11   11     Br   35  --   2.62310661E+02  3.42803207E+01 -7.03743441E-01  7.45600304E+00
  12   12   12     Br   35  --   2.62004832E+02  3.51325454E+01 -7.13798679E-02  7.46667169E+00
  13   13   13     Br   35  --   2.46365015E+02  3.44177430E+01 -1.03308310E+00  7.85090748E+00
  14   14   14     Br   35  --   2.42983105E+02  3.43203770E+01  5.40190735E-01  7.85258739E+00
  15   15   15     Br   35  --   2.43731922E+02  4.32704309E+01  5.00969585E+00  7.84738429E+00
  16   16   16     Br   35  --   2.39909662E+02  3.46377262E+01 -2.92132784E-01  7.85076517E+00
  17   17   17     Br   35  --   2.49900633E+02  3.75928132E+01  1.74775567E+00  7.82941273E+00
  18   18   18     Br   35  --   2.61079399E+02  3.43343462E+01 -9.11731205E-01  7.82948009E+00
  19   19   19     Br   35  --   2.59056352E+02  3.44779696E+01  2.27381850E+00  7.82725297E+00
  20   20   20     Br   35  --   2.50744897E+02  3.46536753E+01 -1.39091806E+00  7.82853317E+00
  21   21   21     Rb   37  --   1.93745857E+02  3.48175149E+01 -6.58789104E-01  8.14140870E+00
  22   22   22     Rb   37  --   1.83653173E+02  4.26596550E+01  4.18600215E+00  8.15124267E+00
  23   23   23     Rb   37  --   1.90943931E+02  3.47339341E+01 -7.03363248E-01  8.14102823E+00
  24   24   24     Rb   37  --   1.92077192E+02  4.43747142E+01 -1.37492115E+00  8.14042979E+00
  25   25   25     Au   79  --   1.87956541E+02  7.74282104E+01 -3.40863427E+00  1.88467982E+01
  26   26   26     Au   79  --   1.75799335E+02  7.64161944E+01  2.47056526E-01  1.88377169E+01
  27   27   27     Au   79  --   1.89918098E+02  7.23189629E+01  7.65944986E-01  1.88382447E+01
  28   28   28     Au   79  --   1.98670639E+02  7.94309679E+01  9.74905651E-01  1.88059271E+01
------------------------------------------------------------------------------------------------
  Sum                            5.65209399E+03  1.07742000E+03 -9.95215022E-12  2.32000000E+02
```

critic2 took 11.1 s, reading the grids included, with 16 threads (Intel(R) Xeon(R) Processor).

Then they were found with those settings in the hybrid HSE06.

```
       N       E                     dE             d eps       ncg     rms          rms(c)
DAV:   1    -0.955600452124E+02   -0.95560E+02   -0.32320E+00  1575   0.190E+01    0.115E+01
DAV:   2    -0.956162056701E+02   -0.56160E-01   -0.37879E-01  1890   0.213E+00    0.106E+01
DAV:   3    -0.956147735862E+02    0.14321E-02   -0.33464E-02  2010   0.107E+00    0.849E+00
DAV:   4    -0.956120662693E+02    0.27073E-02   -0.16809E-02  1905   0.758E-01    0.626E+00
DAV:   5    -0.956117711781E+02    0.29509E-03   -0.46014E-03  1305   0.371E-01    0.479E+00
DAV:   6    -0.956118521485E+02   -0.80970E-04   -0.31747E-03  1200   0.231E-01    0.364E+00
DAV:   7    -0.956118853600E+02   -0.33211E-04   -0.56832E-04   825   0.212E-01    0.283E+00
DAV:   8    -0.956119158487E+02   -0.30489E-04   -0.52562E-04   720   0.158E-01    0.211E+00
DAV:   9    -0.956119460813E+02   -0.30233E-04   -0.32322E-04   720   0.212E-01    0.160E+00
DAV:  10    -0.956119768903E+02   -0.30809E-04   -0.33281E-04   720   0.158E-01    0.121E+00
DAV:  11    -0.956120041542E+02   -0.27264E-04   -0.23124E-04   720   0.177E-01    0.921E-01
DAV:  12    -0.956120265343E+02   -0.22380E-04   -0.19765E-04   720   0.136E-01    0.685E-01
DAV:  13    -0.956120437468E+02   -0.17213E-04   -0.14874E-04   720   0.139E-01    0.518E-01
DAV:  14    -0.956120573340E+02   -0.13587E-04   -0.11886E-04   690   0.108E-01
   1 F= -.95612057E+02 E0= -.95612057E+02  d E =-.218782E-25
```

```
* Integrated atomic properties
# Integrable properties 1 to 4
# Id   cp   ncp   Name  Z   mult     Volume            Pop             Lap          electrons
  1    1    1      Mg   12  --   4.23408209E+01  1.02880740E+01  1.08545773E-01  3.46442701E-01
  2    2    2      Mg   12  --   4.20983517E+01  1.04328376E+01 -1.49023964E+00  3.45735400E-01
  3    3    3      Mg   12  --   4.19030018E+01  1.01606361E+01 -7.60730098E-01  3.46480108E-01
  4    4    4      Mg   12  --   4.19137003E+01  1.04405327E+01 -1.13894415E+00  3.46530519E-01
  5    5    5      Br   35  --   2.92833120E+02  3.46511380E+01  8.44826995E-01  7.81515761E+00
  6    6    6      Br   35  --   2.25616341E+02  4.01191703E+01 -1.16626453E+00  7.52623957E+00
  7    7    7      Br   35  --   2.31748530E+02  3.50128247E+01  7.75268665E-01  7.52190923E+00
  8    8    8      Br   35  --   2.35536834E+02  3.40384637E+01  4.47469291E-01  7.51677342E+00
  9    9    9      Br   35  --   2.57637434E+02  3.93702518E+01 -3.02474004E+00  7.48049133E+00
  10   10   10     Br   35  --   2.14011019E+02  3.36990267E+01  1.15747370E+00  7.30440189E+00
  11   11   11     Br   35  --   2.62980798E+02  3.42872658E+01 -7.03397694E-01  7.46493107E+00
  12   12   12     Br   35  --   2.62619691E+02  3.51411222E+01 -6.19292404E-02  7.47681557E+00
  13   13   13     Br   35  --   2.46174491E+02  3.44125831E+01 -9.24594760E-01  7.84455989E+00
  14   14   14     Br   35  --   2.42766939E+02  3.43153047E+01  5.95885804E-01  7.84631321E+00
  15   15   15     Br   35  --   2.43544780E+02  4.32656364E+01  5.42673276E+00  7.84125985E+00
  16   16   16     Br   35  --   2.39673165E+02  3.46327392E+01 -2.79896238E-01  7.84445499E+00
  17   17   17     Br   35  --   2.49931481E+02  3.75882751E+01  1.66056720E+00  7.82571485E+00
  18   18   18     Br   35  --   2.61097622E+02  3.43292564E+01 -6.40806005E-01  7.82509923E+00
  19   19   19     Br   35  --   2.58947021E+02  3.44724671E+01  2.20356242E+00  7.82244821E+00
  20   20   20     Br   35  --   2.50779306E+02  3.46487390E+01 -1.33257008E+00  7.82442954E+00
  21   21   21     Rb   37  --   1.94003308E+02  3.48186944E+01 -7.79913956E-01  8.14200378E+00
  22   22   22     Rb   37  --   1.83941199E+02  4.26608712E+01  3.98339395E+00  8.15219691E+00
  23   23   23     Rb   37  --   1.91201701E+02  3.47349718E+01 -6.35674307E-01  8.14160207E+00
  24   24   24     Rb   37  --   1.92335510E+02  4.43759164E+01 -1.68697706E+00  8.14089084E+00
  25   25   25     Au   79  --   1.86526418E+02  7.74109694E+01 -4.00267229E+00  1.88295078E+01
  26   26   26     Au   79  --   1.74679394E+02  7.64021305E+01  3.17230341E-01  1.88236338E+01
  27   27   27     Au   79  --   1.88451136E+02  7.23016195E+01  3.34604432E-01  1.88210631E+01
  28   28   28     Au   79  --   1.96800874E+02  7.94085178E+01  7.73788771E-01  1.87829134E+01
------------------------------------------------------------------------------------------------
  Sum                            5.65209399E+03  1.07742004E+03 -9.66160485E-12  2.32000000E+02
```

The error bar is the root of the sum of the squares of the two changes in each element's mean. It covers the settings and the choice between these two functionals, and not the choice of how to divide space.

| Element | First run (e) | Lighter settings (e) | HSE06 (e) | ± |
| --- | --- | --- | --- | --- |
| Rb | +0.855 | +0.857 | +0.856 | 0.002 |
| Mg | +1.667 | +1.666 | +1.654 | 0.013 |
| Au | +0.167 | +0.168 | +0.186 | 0.018 |
| Br | -0.672 | -0.673 | -0.674 | 0.001 |

Hirshfeld's rule divides space otherwise. It shares the density at each point among the atoms in proportion to their free, neutral densities, and usually gives smaller charges. Here it was applied to the smooth valence density of the first run.

```
* Integrated atomic properties
# Integrable properties 1 to 4
# Id   cp   ncp   Name  Z   mult     Volume            Pop             Lap          electrons
  1    1    1      Mg   12  --   1.44874763E+02  1.16985227E+01  2.32217017E+00  1.73473226E+00
  2    2    2      Mg   12  --   1.42469722E+02  1.17128270E+01  2.35393281E+00  1.73538255E+00
  3    3    3      Mg   12  --   1.42266663E+02  1.17355125E+01  2.35463316E+00  1.73650389E+00
  4    4    4      Mg   12  --   1.42097817E+02  1.16387912E+01  2.35825346E+00  1.73845685E+00
  5    5    5      Br   35  --   2.25357393E+02  3.40890085E+01 -1.03246771E+00  7.25653405E+00
  6    6    6      Br   35  --   1.88961576E+02  3.39845212E+01 -6.09138727E-01  7.10431778E+00
  7    7    7      Br   35  --   1.93090573E+02  3.59746589E+01 -6.38946890E-01  7.08981059E+00
  8    8    8      Br   35  --   1.96062534E+02  3.41679049E+01 -5.96281278E-01  7.09582743E+00
  9    9    9      Br   35  --   2.13244893E+02  3.62235126E+01 -4.43848856E-01  7.16762615E+00
  10   10   10     Br   35  --   1.87427946E+02  3.41208869E+01 -1.67245447E-01  7.03739809E+00
  11   11   11     Br   35  --   2.16020514E+02  3.42643176E+01 -4.46574740E-01  7.15853821E+00
  12   12   12     Br   35  --   2.14831607E+02  3.87538767E+01 -4.66248954E-01  7.16227262E+00
  13   13   13     Br   35  --   1.87426398E+02  3.42699370E+01 -1.32690705E+00  7.12221396E+00
  14   14   14     Br   35  --   1.84899287E+02  3.43254558E+01 -1.33108613E+00  7.12655467E+00
  15   15   15     Br   35  --   1.86937692E+02  3.50427599E+01 -1.30069467E+00  7.13453014E+00
  16   16   16     Br   35  --   1.83439581E+02  3.49552617E+01 -1.32324894E+00  7.12908875E+00
  17   17   17     Br   35  --   1.95353639E+02  3.45970366E+01 -1.17435358E+00  7.18350117E+00
  18   18   18     Br   35  --   2.03794656E+02  3.64558056E+01 -1.17725258E+00  7.17078084E+00
  19   19   19     Br   35  --   1.98626197E+02  3.49590966E+01 -1.20690616E+00  7.15977544E+00
  20   20   20     Br   35  --   1.96217366E+02  3.40584379E+01 -1.17841401E+00  7.17116337E+00
  21   21   21     Rb   37  --   3.01619199E+02  3.60699631E+01  1.72381116E+00  8.81095319E+00
  22   22   22     Rb   37  --   2.69375053E+02  3.55340289E+01  1.82312220E+00  8.84403871E+00
  23   23   23     Rb   37  --   2.90881617E+02  3.56540188E+01  1.76405974E+00  8.81751747E+00
  24   24   24     Rb   37  --   2.96945994E+02  4.47978792E+01  1.74611704E+00  8.81656004E+00
  25   25   25     Au   79  --   1.86669283E+02  8.36464146E+01 -5.41161220E-01  1.88806497E+01
  26   26   26     Au   79  --   1.75659451E+02  7.93601648E+01 -4.71317865E-01  1.88799652E+01
  27   27   27     Au   79  --   1.89299171E+02  7.55784788E+01 -5.08579086E-01  1.88788532E+01
  28   28   28     Au   79  --   1.98243403E+02  7.55163666E+01 -5.05425837E-01  1.88564533E+01
------------------------------------------------------------------------------------------------
  Sum                            5.65209399E+03  1.07318545E+03  2.39113118E-09  2.32000000E+02
```

critic2 took 28.1 s, reading the grids included, with 16 threads (Intel(R) Xeon(R) Processor).

| Element | Valence | Mean N | Hirshfeld charge (e) | Bader charge (e) |
| --- | --- | --- | --- | --- |
| Rb | 9 | 8.822 | +0.178 | +0.855 |
| Mg | 2 | 1.736 | +0.264 | +1.667 |
| Au | 19 | 18.874 | +0.126 | +0.167 |
| Br | 7 | 7.142 | -0.142 | -0.672 |

The nominal charges are oxidation states that were assumed with the composition, and not calculated, so they need not be this structure's. Against them the mean Bader charges are Rb +0.85 for +1 (85%), Mg +1.67 for +2 (83%), Au +0.17 for +1 (17%) and Br -0.67 for -1 (67%).

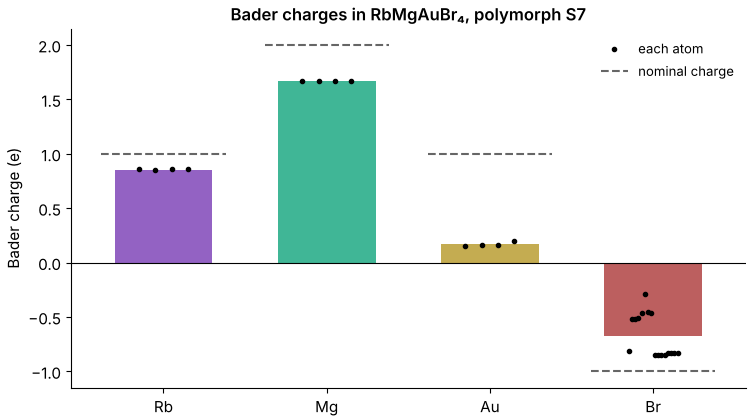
The Bader charge of each atom (dots) and each element's mean (bars), with the assumed nominal charges (dashed).

Neighbours are pairs with no third atom in the sphere that they span, and within 1.2 times either atom's nearest distance, with each distance scaled by the two covalent radii. A contact with under a fifth of the density of the densest one between the same elements is left out, as is one whose line dips twice. Along each pair's straight line the density of all electrons was interpolated, and its least value found. That lies close to the bond critical point of an unbent bond. It is low where closed shells touch, and higher where electrons are shared. Its place divides the distance into two radii.

| Pair | Distance (Å) | In the cell | Least density (e/Å³) | First radius (Å) | Second radius (Å) |
| --- | --- | --- | --- | --- | --- |
| Au1–Br8 | 2.420 | 1 | 0.626 | 1.21 | 1.21 |
| Au3–Br5 | 2.421 | 1 | 0.621 | 1.19 | 1.23 |
| Au4–Br3 | 2.424 | 1 | 0.618 | 1.19 | 1.24 |
| Au3–Br4 | 2.430 | 1 | 0.611 | 1.19 | 1.24 |
| Au2–Br7 | 2.436 | 1 | 0.613 | 1.22 | 1.22 |
| Au1–Br2 | 2.438 | 1 | 0.601 | 1.19 | 1.24 |
| Au4–Br6 | 2.441 | 1 | 0.593 | 1.20 | 1.24 |
| Au2–Br6 | 2.476 | 1 | 0.558 | 1.21 | 1.26 |
| Au2–Au3 | 2.887 | 1 | 0.274 | 1.44 | 1.44 |
| Au1–Au2 | 2.890 | 1 | 0.273 | 1.45 | 1.45 |
| Mg1–Br1 | 2.522 | 1 | 0.225 | 0.96 | 1.56 |
| Mg3–Br15 | 2.561 | 1 | 0.202 | 0.95 | 1.61 |
| Mg3–Br13 | 2.606 | 1 | 0.181 | 0.96 | 1.64 |
| Mg2–Br14 | 2.607 | 1 | 0.184 | 0.96 | 1.64 |
| Mg4–Br16 | 2.609 | 1 | 0.181 | 0.97 | 1.64 |
| Mg4–Br14 | 2.612 | 1 | 0.180 | 0.97 | 1.65 |
| Mg2–Br16 | 2.627 | 1 | 0.173 | 0.97 | 1.66 |
| Mg4–Br4 | 2.655 | 1 | 0.164 | 0.98 | 1.67 |
| Mg1–Br15 | 2.656 | 1 | 0.161 | 0.98 | 1.67 |
| Mg2–Br9 | 2.670 | 1 | 0.157 | 0.99 | 1.68 |
| Mg3–Br3 | 2.674 | 1 | 0.155 | 0.99 | 1.68 |
| Mg3–Br12 | 2.680 | 1 | 0.152 | 0.99 | 1.69 |
| Mg4–Br9 | 2.686 | 1 | 0.150 | 0.99 | 1.69 |
| Mg1–Br13 | 2.688 | 1 | 0.153 | 0.99 | 1.69 |
| Mg2–Br11 | 2.693 | 1 | 0.148 | 1.00 | 1.70 |
| Mg3–Br10 | 2.703 | 1 | 0.144 | 1.00 | 1.70 |
| Mg4–Br11 | 2.704 | 1 | 0.146 | 1.00 | 1.70 |
| Mg2–Br2 | 2.707 | 1 | 0.146 | 1.00 | 1.71 |
| Mg1–Br10 | 2.713 | 1 | 0.141 | 1.00 | 1.71 |
| Mg1–Br12 | 2.723 | 1 | 0.138 | 1.01 | 1.72 |
| Mg2–Br10 | 2.779 | 1 | 0.121 | 1.03 | 1.75 |
| Mg4–Br12 | 2.795 | 1 | 0.115 | 1.03 | 1.76 |
| Mg1–Br9 | 2.825 | 1 | 0.107 | 1.05 | 1.78 |
| Mg3–Br11 | 2.831 | 1 | 0.108 | 1.05 | 1.78 |
| Rb1–Br15 | 3.385 | 1 | 0.077 | 1.62 | 1.76 |
| Rb3–Br5 | 3.389 | 1 | 0.068 | 1.63 | 1.76 |
| Rb2–Br13 | 3.390 | 1 | 0.074 | 1.63 | 1.76 |
| Rb2–Br16 | 3.439 | 1 | 0.070 | 1.65 | 1.79 |
| Rb2–Br7 | 3.442 | 1 | 0.072 | 1.62 | 1.82 |
| Rb4–Br12 | 3.455 | 1 | 0.068 | 1.62 | 1.83 |
| Rb1–Br8 | 3.460 | 1 | 0.060 | 1.66 | 1.80 |
| Rb4–Br1 | 3.465 | 1 | 0.069 | 1.63 | 1.84 |
| Rb1–Br1 | 3.470 | 1 | 0.067 | 1.63 | 1.84 |
| Rb4–Br8 | 3.479 | 1 | 0.066 | 1.64 | 1.84 |
| Rb3–Br16 | 3.485 | 1 | 0.061 | 1.67 | 1.81 |
| Rb2–Br10 | 3.500 | 1 | 0.063 | 1.65 | 1.85 |
| Rb4–Br15 | 3.523 | 1 | 0.056 | 1.69 | 1.83 |
| Rb3–Br3 | 3.532 | 1 | 0.057 | 1.70 | 1.84 |
| Rb1–Br14 | 3.533 | 1 | 0.055 | 1.70 | 1.84 |
| Rb4–Br4 | 3.535 | 1 | 0.058 | 1.66 | 1.87 |
| Rb3–Br13 | 3.537 | 1 | 0.058 | 1.66 | 1.87 |
| Rb3–Br7 | 3.538 | 1 | 0.058 | 1.66 | 1.88 |
| Rb4–Br7 | 3.554 | 1 | 0.055 | 1.67 | 1.88 |
| Rb3–Br11 | 3.561 | 1 | 0.055 | 1.67 | 1.89 |
| Rb1–Br9 | 3.562 | 1 | 0.054 | 1.67 | 1.89 |
| Rb2–Br2 | 3.576 | 1 | 0.052 | 1.68 | 1.90 |
| Rb2–Br5 | 3.611 | 1 | 0.052 | 1.70 | 1.91 |
| Rb4–Br6 | 3.619 | 1 | 0.043 | 1.74 | 1.88 |
| Rb2–Br2 | 3.652 | 1 | 0.046 | 1.72 | 1.94 |
| Rb1–Br6 | 3.687 | 1 | 0.043 | 1.73 | 1.95 |
| Rb3–Br8 | 3.701 | 1 | 0.046 | 1.74 | 1.96 |
| Rb1–Br5 | 3.724 | 1 | 0.043 | 1.75 | 1.97 |
| Rb4–Br14 | 3.736 | 1 | 0.039 | 1.76 | 1.98 |
| Rb1–Br1 | 3.775 | 1 | 0.038 | 1.77 | 2.00 |
| Rb3–Br3 | 3.799 | 1 | 0.035 | 1.79 | 2.01 |
| Rb4–Br4 | 4.100 | 1 | 0.019 | 1.93 | 2.17 |
| Rb3–Au1 | 3.435 | 1 | 0.073 | 1.65 | 1.79 |
| Rb2–Au4 | 3.443 | 1 | 0.072 | 1.65 | 1.79 |
| Rb1–Au3 | 3.450 | 1 | 0.071 | 1.66 | 1.79 |
| Rb2–Au2 | 3.632 | 1 | 0.051 | 1.71 | 1.92 |
| Rb4–Au2 | 3.868 | 1 | 0.033 | 1.82 | 2.05 |
| Rb4–Au3 | 4.206 | 1 | 0.023 | 1.93 | 2.27 |

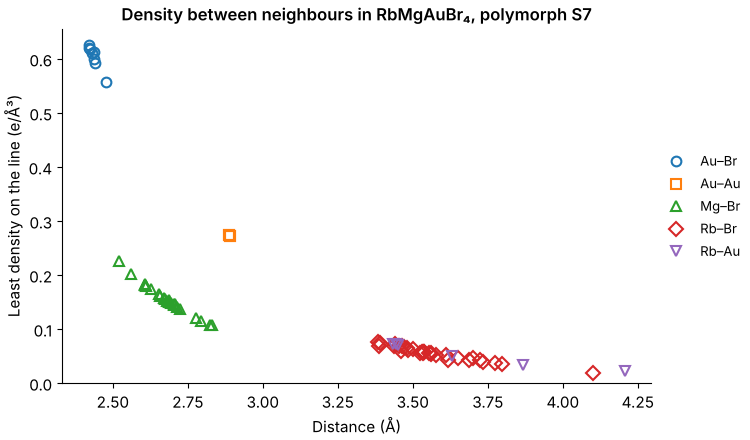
The least electron density on the straight line between each pair of neighbours, against their distance.

This is the density in e/Å³ along the densest contact of each pair of elements, against the share of the way from the first atom to the second.

| Share | Au–Br, 2.42 Å | Au–Au, 2.89 Å | Mg–Br, 2.52 Å | Rb–Br, 3.38 Å | Rb–Au, 3.44 Å |
| --- | --- | --- | --- | --- | --- |
| 0.15 | 35.5 | 18.9 | 9.17 | 4.61 | 4.38 |
| 0.20 | 13.8 | 8.03 | 2.91 | 2.19 | 2.12 |
| 0.25 | 6.62 | 3.5 | 0.954 | 1.17 | 1.12 |
| 0.30 | 3.14 | 1.59 | 0.38 | 0.571 | 0.538 |
| 0.35 | 1.58 | 0.792 | 0.236 | 0.266 | 0.249 |
| 0.40 | 0.926 | 0.451 | 0.233 | 0.131 | 0.123 |
| 0.45 | 0.679 | 0.311 | 0.287 | 0.0823 | 0.0779 |
| 0.50 | 0.626 | 0.274 | 0.379 | 0.081 | 0.0764 |
| 0.55 | 0.686 | 0.315 | 0.514 | 0.116 | 0.109 |
| 0.60 | 0.836 | 0.46 | 0.712 | 0.195 | 0.186 |
| 0.65 | 1.07 | 0.807 | 0.983 | 0.341 | 0.35 |
| 0.70 | 1.43 | 1.61 | 1.36 | 0.599 | 0.73 |
| 0.75 | 2.3 | 3.52 | 2.08 | 1.01 | 1.69 |
| 0.80 | 5.97 | 8.04 | 4.92 | 1.73 | 4.31 |
| 0.85 | 24.2 | 18.9 | 20.1 | 4.81 | 11.4 |

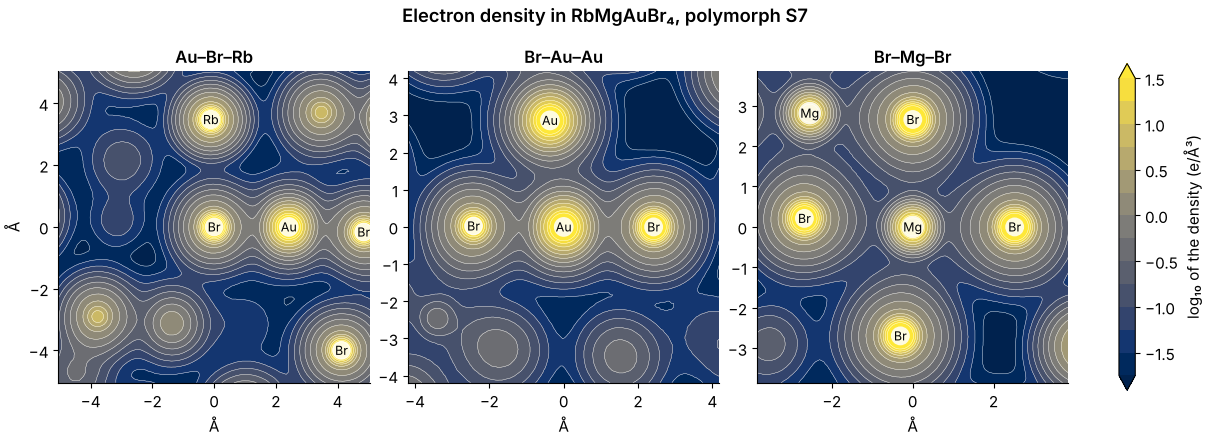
The density of all electrons in planes through Au–Br–Rb, Br–Au–Au and Br–Mg–Br, with contours a quarter of a decade apart. Atoms within 0.35 Å of a plane are labelled.

The electron localisation function, ELF, is near 1 where electrons pair, 0.5 in a uniform gas, and near 0 between closed shells. It was found from the smooth valence orbitals on a grid of 40×60×80 points, so it is only qualitative near a nucleus, and means nothing inside the cores. These are its values along the same lines.

| Share | Au–Br | Au–Au | Mg–Br | Rb–Br | Rb–Au |
| --- | --- | --- | --- | --- | --- |
| 0.25 | 0.56 | 0.54 | 0.30 | 0.89 | 0.88 |
| 0.30 | 0.45 | 0.45 | 0.53 | 0.82 | 0.81 |
| 0.35 | 0.32 | 0.36 | 0.69 | 0.58 | 0.56 |
| 0.40 | 0.23 | 0.28 | 0.79 | 0.18 | 0.17 |
| 0.45 | 0.24 | 0.20 | 0.83 | 0.04 | 0.04 |
| 0.50 | 0.40 | 0.18 | 0.85 | 0.06 | 0.05 |
| 0.55 | 0.61 | 0.22 | 0.87 | 0.31 | 0.17 |
| 0.60 | 0.76 | 0.29 | 0.88 | 0.69 | 0.31 |
| 0.65 | 0.81 | 0.38 | 0.88 | 0.83 | 0.38 |
| 0.70 | 0.81 | 0.46 | 0.86 | 0.88 | 0.42 |
| 0.75 | 0.77 | 0.55 | 0.83 | 0.90 | 0.49 |

| Pair | Mean ELF where the density is least |
| --- | --- |
| Au–Br | 0.35 |
| Au–Au | 0.18 |
| Mg–Br | 0.62 |
| Rb–Br | 0.03 |
| Rb–Au | 0.03 |

Only the outer shell of Mg counts in this ELF, which raises it beside that element even where a bond is ionic. A high value there doesn't show covalent bonding.

Its maxima above 0.6 that lie over 0.45 Å from every nucleus mark bonding pairs, lone pairs, or the closed outer shell of an anion or a cation. One this close to a heavy atom can lie inside its core. In a void with almost no density the function is unreliable. Those over 0.5 Å beyond the nearest atom's covalent radius aren't listed. This is the highest beside each site.

| Nearest site | ELF | Fractional position | Distance (Å) | Next nearest | Its distance (Å) |
| --- | --- | --- | --- | --- | --- |
| Br6 | 0.92 | 0.225 0.567 0.575 | 0.80 | Au4 | 2.72 |
| Br4 | 0.92 | 0.950 0.817 0.762 | 0.86 | Au3 | 2.76 |
| Br2 | 0.92 | 0.975 0.650 0.238 | 0.89 | Rb2 | 2.70 |
| Br3 | 0.91 | 0.450 0.167 0.250 | 0.85 | Rb3 | 2.69 |
| Br8 | 0.91 | 0.350 0.133 0.488 | 0.89 | Au1 | 2.79 |
| Br7 | 0.91 | 0.600 0.883 0.525 | 0.86 | Rb4 | 2.71 |
| Br5 | 0.91 | 0.625 0.333 0.500 | 0.85 | Au3 | 2.80 |
| Br11 | 0.91 | 0.975 0.950 0.112 | 0.87 | Rb3 | 2.70 |
| Br10 | 0.90 | 0.425 0.450 0.100 | 0.85 | Rb2 | 2.66 |
| Br9 | 0.90 | 0.925 0.533 0.888 | 0.81 | Rb1 | 2.77 |
| Br14 | 0.90 | 0.375 0.600 0.812 | 0.82 | Rb1 | 2.93 |
| Br16 | 0.90 | 0.600 0.750 0.162 | 0.86 | Rb2 | 2.65 |
| Br15 | 0.90 | 0.975 0.083 0.825 | 0.82 | Br4 | 2.79 |
| Br12 | 0.90 | 0.475 0.017 0.900 | 0.82 | Rb4 | 2.66 |
| Br13 | 0.90 | 0.900 0.400 0.150 | 0.87 | Br2 | 2.89 |
| Br1 | 0.90 | 0.650 0.250 0.700 | 0.85 | Mg1 | 2.99 |
| Rb4 | 0.90 | 0.475 0.967 0.700 | 0.77 | Br4 | 3.02 |
| Rb1 | 0.90 | 0.125 0.400 0.762 | 0.79 | Br15 | 3.03 |
| Rb2 | 0.90 | 0.525 0.617 0.300 | 0.75 | Br2 | 3.02 |
| Rb3 | 0.90 | 0.775 0.083 0.350 | 0.75 | Br7 | 2.92 |
| Au1 | 0.64 | 0.175 0.933 0.362 | 0.52 | Br8 | 2.12 |
| Au3 | 0.64 | 0.725 0.550 0.625 | 0.48 | Br5 | 2.13 |
| Au2 | 0.64 | 0.925 0.750 0.462 | 0.52 | Br7 | 2.14 |
| Au4 | 0.64 | 0.225 0.400 0.412 | 0.48 | Br6 | 2.14 |

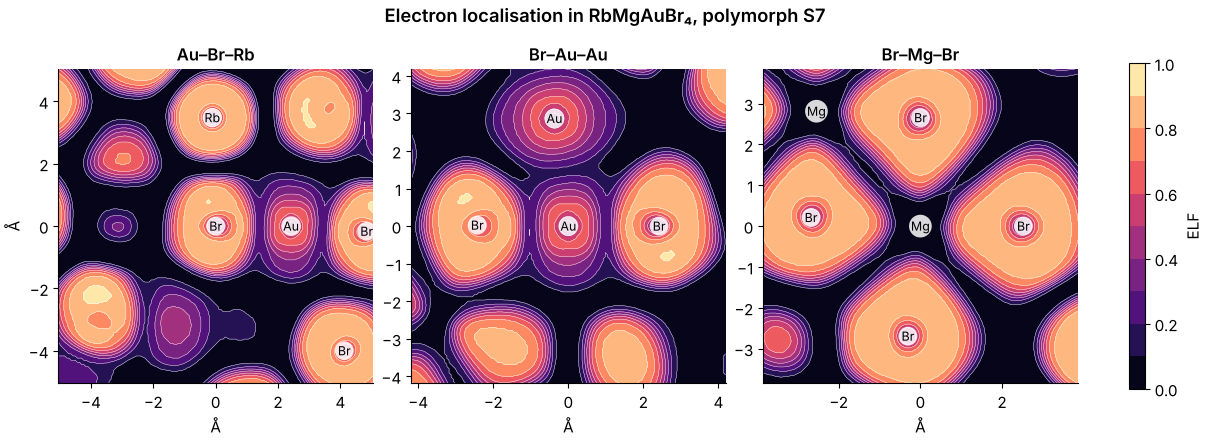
The electron localisation function of the valence electrons in planes through Au–Br–Rb, Br–Au–Au and Br–Mg–Br. Atoms within 0.35 Å of a plane are labelled, and values inside their cores mean nothing. Any specks or ragged edges where the density is low are numerical noise.

VASP averages an electron's electrostatic energy in the smooth density over a small sphere round each nucleus. Between atoms of one element, a lower energy tends to bind the core electrons more tightly. It isn't a core level, which also feels exchange and correlation, and the true shape of the atom's own shells inside its sphere. So calculated core levels can split by more or less. These are VASP's values in eV, with the atoms in order of atomic number.

```
 average (electrostatic) potential at core
       1 -43.4306       2 -43.6870       3 -43.6438       4 -43.6458       5 -67.5126
       6 -69.0637       7 -69.1467       8 -68.9967       9 -68.5925      10 -69.8317
      11 -68.6129      12 -68.5139      13 -68.6665      14 -68.6425      15 -68.6707
      16 -68.6310      17 -68.3588      18 -68.3327      19 -68.3147      20 -68.4579
      21 -59.1091      22 -59.2125      23 -59.2864      24 -59.1618      25 -97.3224
      26 -97.4673      27 -97.3186      28 -97.3581
```

| Site | Energy at the core (eV) | Below the element's mean (eV) | Madelung potential of the Bader charges (V) | Of the nominal charges (V) |
| --- | --- | --- | --- | --- |
| Rb1 | -59.109 | -0.08 | -6.52 | -7.95 |
| Rb2 | -59.212 | +0.02 | -5.73 | -6.07 |
| Rb3 | -59.286 | +0.09 | -6.25 | -7.65 |
| Rb4 | -59.162 | -0.03 | -6.39 | -8.03 |
| Mg1 | -43.431 | -0.17 | -12.64 | -15.80 |
| Mg2 | -43.687 | +0.09 | -12.09 | -15.08 |
| Mg3 | -43.644 | +0.04 | -12.33 | -15.74 |
| Mg4 | -43.646 | +0.04 | -12.20 | -15.40 |
| Au1 | -97.322 | -0.04 | -2.60 | -7.72 |
| Au2 | -97.467 | +0.10 | -2.41 | -6.47 |
| Au3 | -97.319 | -0.05 | -2.79 | -7.87 |
| Au4 | -97.358 | -0.01 | -2.78 | -8.70 |
| Br1 | -67.513 | -1.13 | +5.93 | +6.58 |
| Br2 | -69.064 | +0.42 | +4.60 | +9.61 |
| Br3 | -69.147 | +0.50 | +4.31 | +8.06 |
| Br4 | -68.997 | +0.35 | +4.15 | +8.38 |
| Br5 | -68.593 | -0.05 | +2.28 | +6.87 |
| Br6 | -69.832 | +1.19 | +1.57 | +8.96 |
| Br7 | -68.613 | -0.03 | +2.34 | +7.32 |
| Br8 | -68.514 | -0.13 | +1.97 | +5.89 |
| Br9 | -68.666 | +0.02 | +9.21 | +10.51 |
| Br10 | -68.642 | 0.00 | +9.26 | +10.44 |
| Br11 | -68.671 | +0.02 | +9.03 | +10.04 |
| Br12 | -68.631 | -0.02 | +9.06 | +9.80 |
| Br13 | -68.359 | -0.29 | +8.19 | +9.41 |
| Br14 | -68.333 | -0.31 | +8.10 | +9.40 |
| Br15 | -68.315 | -0.33 | +8.00 | +8.77 |
| Br16 | -68.458 | -0.19 | +8.33 | +9.76 |

The Madelung potentials are Ewald sums over point charges at the other nuclei. A higher one binds electrons more tightly, but it leaves out the atom's own charge and the shapes of its neighbours, so it need not follow small shifts. Their energy, E = ½ Σ qV, is -3.18 eV per atom with the Bader charges and -5.79 with the nominal ones.

## Thermal expansion and heat capacity of polymorph S7

The phonons here are calculated in the learned interatomic potential that was used for the structure search.

A harmonic crystal doesn't expand. A real one does because its frequencies change with strain, so that straining it can lower the phonons' free energy at the cost of some elastic energy. Two routes are taken. The first expands to first order about the static structure, which gives every direction. The second finds the least of the free energy over several volumes, which also gives the bulk modulus against temperature, but it keeps the static shape of the cell at each volume. Neither includes the change of frequency that the phonons' own amplitudes bring.

### Polymorph S7

The structure (P1, 28 atoms) was taken from DFT and relaxed again in the learned potential, since phonons need a structure at rest in the forces that are used. Its volume went from 29.913 to 29.665 Å³ per atom, a change of −0.8%, and the furthest that an atom moved within the cell was 0.072 Å. The conventional cell is then a = 6.751, b = 9.816 and c = 12.981 Å, with α = 104.9°, β = 92.1° and γ = 90.0°.

The force constants come from moving each of the 28 atoms of the primitive cell by ±0.02 Å along three axes, in a supercell of 196 atoms whose shortest repeat is 19.1 Å. On a mesh of 12×8×6 wave vectors, which avoids Γ, the frequencies reach 9.17 THz and average 3.36 THz. The lowest is 0.11 THz, so none is imaginary.

The mesh's modes are spread as follows, per atom of the crystal. Each mode is divided among the elements by their shares of its kinetic energy.

| Frequency (THz) | All | Mg | Br | Rb | Au |
| --- | --- | --- | --- | --- | --- |
| 0.00 to 0.31 | 0.0038 | 0.0001 | 0.0019 | 0.0005 | 0.0013 |
| 0.31 to 0.61 | 0.0613 | 0.0009 | 0.0279 | 0.0058 | 0.0266 |
| 0.61 to 0.92 | 0.1274 | 0.0019 | 0.0560 | 0.0174 | 0.0521 |
| 0.92 to 1.22 | 0.2231 | 0.0024 | 0.0927 | 0.0465 | 0.0815 |
| 1.22 to 1.53 | 0.2118 | 0.0034 | 0.1038 | 0.0514 | 0.0532 |
| 1.53 to 1.83 | 0.2258 | 0.0055 | 0.1230 | 0.0574 | 0.0399 |
| 1.83 to 2.14 | 0.2531 | 0.0070 | 0.1399 | 0.0680 | 0.0383 |
| 2.14 to 2.45 | 0.2491 | 0.0086 | 0.1491 | 0.0670 | 0.0243 |
| 2.45 to 2.75 | 0.2723 | 0.0083 | 0.1604 | 0.0616 | 0.0420 |
| 2.75 to 3.06 | 0.1992 | 0.0083 | 0.1478 | 0.0370 | 0.0060 |
| 3.06 to 3.36 | 0.1400 | 0.0113 | 0.1178 | 0.0087 | 0.0022 |
| 3.36 to 3.67 | 0.1066 | 0.0059 | 0.0962 | 0.0039 | 0.0007 |
| 3.67 to 3.97 | 0.0678 | 0.0044 | 0.0622 | 0.0008 | 0.0004 |
| 3.97 to 4.28 | 0.0532 | 0.0047 | 0.0476 | 0.0007 | 0.0001 |
| 4.28 to 4.58 | 0.0779 | 0.0068 | 0.0702 | 0.0007 | 0.0003 |
| 4.58 to 4.89 | 0.0410 | 0.0129 | 0.0279 | 0.0001 | 0.0001 |
| 4.89 to 5.20 | 0.0284 | 0.0164 | 0.0119 | 0.0001 | 0.0000 |
| 5.20 to 5.50 | 0.0512 | 0.0113 | 0.0373 | 0.0001 | 0.0026 |
| 5.50 to 5.81 | 0.0351 | 0.0266 | 0.0084 | 0.0001 | 0.0001 |
| 5.81 to 6.11 | 0.0520 | 0.0155 | 0.0361 | 0.0001 | 0.0003 |
| 6.11 to 6.42 | 0.0913 | 0.0151 | 0.0756 | 0.0001 | 0.0004 |
| 6.42 to 6.72 | 0.0042 | 0.0034 | 0.0007 | 0.0000 | 0.0000 |
| 6.72 to 7.03 | 0.0315 | 0.0243 | 0.0060 | 0.0000 | 0.0011 |
| 7.03 to 7.34 | 0.0708 | 0.0297 | 0.0271 | 0.0001 | 0.0140 |
| 7.34 to 7.64 | 0.1186 | 0.0188 | 0.0611 | 0.0001 | 0.0386 |
| 7.64 to 7.95 | 0.0427 | 0.0330 | 0.0075 | 0.0001 | 0.0020 |
| 7.95 to 8.25 | 0.0326 | 0.0284 | 0.0038 | 0.0001 | 0.0003 |
| 8.25 to 8.56 | 0.0475 | 0.0422 | 0.0051 | 0.0001 | 0.0001 |
| 8.56 to 8.86 | 0.0450 | 0.0399 | 0.0049 | 0.0001 | 0.0001 |
| 8.86 to 9.17 | 0.0357 | 0.0313 | 0.0043 | 0.0001 | 0.0000 |

#### Heat capacity and entropy

With x = hν/kT, a mode adds k·x²eˣ/(eˣ − 1)² to the heat capacity, k[x/(eˣ − 1) − ln(1 − e⁻ˣ)] to the entropy, and hν/2 + kT ln(1 − e⁻ˣ) to the free energy. These are averaged over the mesh, and given per atom. The mean square frequency is 16.47 THz², which corresponds to a Debye temperature of (h/k)·√(5⟨ν²⟩/3) = 251 K.

| T (K) | Free energy (meV) | Energy (meV) | Entropy (k) | Cv (k) | Cv (J/(g K)) |
| --- | --- | --- | --- | --- | --- |
| 0 | 20.86 | 20.86 | 0.0000 | 0.0000 | 0.0000 |
| 30 | 20.35 | 21.86 | 0.5843 | 0.9959 | 0.0925 |
| 40 | 19.70 | 22.88 | 0.9208 | 1.3458 | 0.1251 |
| 50 | 18.77 | 24.16 | 1.2516 | 1.6174 | 0.1503 |
| 75 | 15.24 | 28.18 | 2.0028 | 2.0786 | 0.1931 |
| 100 | 10.22 | 32.99 | 2.6423 | 2.3590 | 0.2192 |
| 125 | 3.92 | 38.28 | 3.1893 | 2.5369 | 0.2357 |
| 150 | −3.47 | 43.87 | 3.6629 | 2.6537 | 0.2466 |
| 200 | −21.01 | 55.63 | 4.4471 | 2.7889 | 0.2591 |
| 250 | −41.57 | 67.82 | 5.0777 | 2.8594 | 0.2657 |
| 300 | −64.62 | 80.23 | 5.6030 | 2.9001 | 0.2695 |
| 350 | −89.75 | 92.79 | 6.0521 | 2.9256 | 0.2718 |
| 400 | −116.69 | 105.43 | 6.4439 | 2.9425 | 0.2734 |
| 450 | −145.21 | 118.14 | 6.7912 | 2.9543 | 0.2745 |
| 500 | −175.16 | 130.88 | 7.1029 | 2.9628 | 0.2753 |
| 600 | −238.77 | 156.47 | 7.6442 | 2.9740 | 0.2763 |
| 700 | −306.67 | 182.13 | 8.1032 | 2.9808 | 0.2770 |
| 800 | −378.25 | 207.83 | 8.5015 | 2.9853 | 0.2774 |
| 900 | −453.06 | 233.57 | 8.8533 | 2.9884 | 0.2777 |
| 1000 | −530.73 | 259.34 | 9.1683 | 2.9906 | 0.2779 |

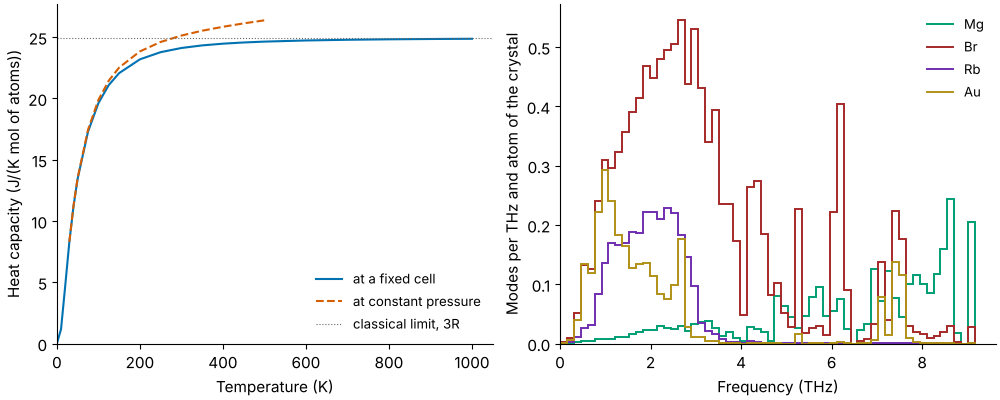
The lattice's heat capacity in S7 (left), and the density of the phonons from which it comes, divided among the elements by their shares of each mode's kinetic energy (right). The curve at constant pressure ends before the strain from warming passes 1.7% in the mean or 3% in one direction.

#### Stiffness

The cell was strained by ±0.6% in each of the six Voigt directions, with shears as engineering strains, and its atoms were relaxed each time. x, y and z are the Cartesian axes in which the conventional cell's unit vectors are a = (1.000, 0.000, 0.000), b = (0.000, 1.000, 0.000), c = (−0.037, −0.257, 0.966). Stresses are in GPa, and positive in tension.

| Strain | xx | yy | zz | yz | xz | xy | Energy (meV/atom) | Largest shift (Å) |
| --- | --- | --- | --- | --- | --- | --- | --- | --- |
| +xx | 0.199 | 0.079 | 0.067 | 0.002 | 0.003 | −0.015 | 0.113 | 0.012 |
| −xx | −0.209 | −0.085 | −0.069 | −0.001 | −0.003 | 0.016 | 0.117 | 0.012 |
| +yy | 0.079 | 0.176 | 0.092 | 0.014 | −0.001 | −0.003 | 0.101 | 0.017 |
| −yy | −0.085 | −0.193 | −0.097 | −0.016 | 0.001 | 0.003 | 0.108 | 0.016 |
| +zz | 0.066 | 0.091 | 0.184 | 0.023 | −0.008 | 0.005 | 0.105 | 0.016 |
| −zz | −0.070 | −0.097 | −0.194 | −0.024 | 0.009 | −0.004 | 0.109 | 0.016 |
| +yz | 0.000 | 0.014 | 0.022 | 0.077 | 0.007 | 0.001 | 0.045 | 0.019 |
| −yz | −0.002 | −0.017 | −0.025 | −0.077 | −0.007 | −0.001 | 0.045 | 0.019 |
| +xz | 0.002 | −0.002 | −0.009 | 0.007 | 0.034 | −0.002 | 0.021 | 0.016 |
| −xz | −0.004 | 0.001 | 0.008 | −0.007 | −0.034 | 0.002 | 0.021 | 0.016 |
| +xy | −0.017 | −0.005 | 0.004 | 0.001 | −0.002 | 0.063 | 0.037 | 0.011 |
| −xy | 0.014 | 0.002 | −0.005 | −0.002 | 0.002 | −0.063 | 0.037 | 0.011 |

Each column of the stiffness is the difference between two such stresses over 0.012. So C₁₁ = (0.199 − (−0.209))/0.012 = 34.0 GPa. Making the matrix symmetric and giving it the relaxed structure's symmetry changes no entry by more than 0.1 GPa.

| C (GPa) | xx | yy | zz | yz | xz | xy |
| --- | --- | --- | --- | --- | --- | --- |
| xx | 34.0 | 13.7 | 11.3 | 0.2 | 0.5 | −2.6 |
| yy | 13.7 | 30.8 | 15.7 | 2.5 | −0.2 | −0.5 |
| zz | 11.3 | 15.7 | 31.5 | 3.9 | −1.5 | 0.7 |
| yz | 0.2 | 2.5 | 3.9 | 12.9 | 1.2 | 0.2 |
| xz | 0.5 | −0.2 | −1.5 | 1.2 | 5.7 | −0.3 |
| xy | −2.6 | −0.5 | 0.7 | 0.2 | −0.3 | 10.5 |

Its least eigenvalue is 5.2 GPa, so it resists every strain. Its inverse is the compliance S, and one over the sum of S's upper left nine entries is the static bulk modulus under even pressure, 19.2 GPa.

#### Grüneisen parameters

The force constants were calculated again in each of the twelve strained cells. A mode with eigenvector e and angular frequency ω then has γᵢ = −⟨e|∂D/∂εᵢ|e⟩/(2ω²) = −∂ln ω/∂εᵢ, where D is the dynamical matrix, and its volume parameter is the mean of γ along x, y and z. The optical modes at Γ are these. Modes within 0.005 THz share their mean. No separate long-range electric term is added to the phonons, so the splitting of longitudinal from transverse optical modes is missing at Γ and rough near it.

| Mode | THz | Mostly | γ xx | γ yy | γ zz | γ volume |
| --- | --- | --- | --- | --- | --- | --- |
| 4 | 0.57 | Br 64% | 2.79 | 0.81 | 1.94 | 1.85 |
| 5 | 0.87 | Br 52% | 1.80 | 2.07 | 1.60 | 1.82 |
| 6 | 0.92 | Br 44% | 1.89 | 2.45 | 1.66 | 2.00 |
| 7 | 0.93 | Au 48% | 0.60 | 2.09 | 2.01 | 1.57 |
| 8 | 0.99 | Au 36% | 1.17 | 1.03 | 0.89 | 1.03 |
| 9 | 1.08 | Au 46% | 1.78 | 1.68 | 1.89 | 1.78 |
| 10 | 1.11 | Br 44% | 1.47 | 1.47 | 1.17 | 1.37 |
| 11 | 1.17 | Au 41% | 1.97 | 1.66 | 1.77 | 1.80 |
| 12 | 1.21 | Br 40% | 2.81 | 2.30 | 1.86 | 2.32 |
| 13 | 1.24 | Br 45% | 1.35 | 1.97 | 1.52 | 1.62 |
| 14 | 1.30 | Br 40% | 1.58 | 2.05 | 1.60 | 1.74 |
| 15 | 1.36 | Br 45% | 1.48 | 1.66 | 1.72 | 1.62 |
| 16 | 1.40 | Br 55% | 1.73 | 1.74 | 1.94 | 1.80 |
| 17 | 1.44 | Br 63% | 1.99 | 1.81 | 1.49 | 1.77 |
| 18 | 1.52 | Br 39% | 1.95 | 2.24 | 0.89 | 1.69 |
| 19 | 1.55 | Br 49% | 1.77 | 1.62 | 1.89 | 1.76 |
| 20 | 1.63 | Br 65% | 1.59 | 1.76 | 0.93 | 1.43 |
| 21 | 1.65 | Br 47% | 2.12 | 1.72 | 2.01 | 1.95 |
| 22 | 1.71 | Br 56% | 1.19 | 1.44 | 1.52 | 1.38 |
| 23 | 1.75 | Br 45% | 1.56 | 1.99 | 1.89 | 1.81 |
| 24 | 1.81 | Br 64% | 1.66 | 1.62 | 1.43 | 1.57 |
| 25 | 1.85 | Br 38% | 1.86 | 1.55 | 1.29 | 1.57 |
| 26 | 1.89 | Br 48% | 1.58 | 1.35 | 1.59 | 1.51 |
| 27 | 1.93 | Br 53% | 2.00 | 1.88 | 1.60 | 1.83 |
| 28 | 1.98 | Br 53% | 2.05 | 1.81 | 1.60 | 1.82 |
| 29 | 2.05 | Br 50% | 2.03 | 1.82 | 2.58 | 2.14 |
| 30 | 2.06 | Br 44% | 1.34 | 2.19 | 2.70 | 2.07 |
| 31 | 2.10 | Br 59% | 1.13 | 1.71 | 1.58 | 1.47 |
| 32 | 2.16 | Br 72% | 1.31 | 1.91 | 1.79 | 1.67 |
| 33 | 2.20 | Br 52% | 1.25 | 1.15 | 0.91 | 1.10 |
| 34 | 2.24 | Br 56% | 1.52 | 2.07 | 1.91 | 1.83 |
| 35 | 2.33 | Br 71% | 1.06 | 1.50 | 1.51 | 1.36 |
| 36 | 2.36 | Br 63% | 1.51 | 2.05 | 1.14 | 1.57 |
| 37 | 2.40 | Br 66% | 1.59 | 2.26 | 1.32 | 1.73 |
| 38 | 2.42 | Br 71% | 1.70 | 2.10 | 1.64 | 1.81 |
| 39 | 2.44 | Br 54% | 2.16 | 2.02 | 1.98 | 2.05 |
| 40 | 2.49 | Br 65% | 1.44 | 1.69 | 1.10 | 1.41 |
| 41 | 2.51 | Br 55% | 1.93 | 2.30 | 2.23 | 2.15 |
| 42 | 2.58 | Br 66% | 1.64 | 2.47 | 1.33 | 1.81 |
| 43 | 2.64 | Br 67% | 1.08 | 1.93 | 2.01 | 1.68 |
| 44 | 2.70 | Au 66% | 1.42 | 1.06 | 1.49 | 1.32 |
| 45 | 2.73 | Br 53% | 0.88 | 1.55 | 1.63 | 1.35 |
| 46 | 2.76 | Br 74% | 1.43 | 2.86 | 1.75 | 2.02 |
| 47 | 2.78 | Br 63% | 0.98 | 1.54 | 1.84 | 1.45 |
| 48 | 2.91 | Br 80% | 0.74 | 0.97 | 1.26 | 0.99 |
| 49 | 2.94 | Br 74% | 1.80 | 2.60 | 0.98 | 1.79 |
| 50 | 3.01 | Br 70% | 0.82 | 1.72 | 1.54 | 1.36 |
| 51 | 3.05 | Br 80% | 1.33 | 1.29 | 1.24 | 1.28 |
| 52 | 3.12 | Br 89% | 1.01 | 0.86 | 1.12 | 1.00 |
| 53 | 3.15 | Br 84% | 1.30 | 2.08 | 0.81 | 1.40 |
| 54 | 3.21 | Br 81% | 0.75 | 0.95 | 0.96 | 0.89 |
| 55 | 3.28 | Br 78% | 1.29 | 1.28 | 0.84 | 1.14 |
| 56 | 3.42 | Br 94% | 1.82 | 0.85 | 0.76 | 1.14 |
| 57 | 3.44 | Br 97% | 1.64 | 1.12 | 0.87 | 1.21 |
| 58 | 3.51 | Br 95% | 2.38 | 1.10 | 0.98 | 1.49 |
| 59 | 3.66 | Br 76% | 0.92 | 0.79 | 0.27 | 0.66 |
| 60 | 3.76 | Br 84% | 0.41 | 0.84 | 0.52 | 0.59 |
| 61 | 4.14 | Br 93% | 0.56 | 0.25 | 0.77 | 0.52 |
| 62 | 4.29 | Br 96% | 0.85 | 0.54 | 0.96 | 0.78 |
| 63 | 4.42 | Br 97% | 1.50 | 0.50 | 0.68 | 0.89 |
| 64 | 4.65 | Br 96% | 0.76 | 1.85 | 0.48 | 1.03 |
| 65 | 4.77 | Mg 59% | 1.64 | 6.58 | 0.24 | 2.82 |
| 66 | 4.81 | Br 56% | 1.94 | 6.52 | 0.36 | 2.94 |
| 67 | 5.25 | Br 92% | 0.41 | 0.11 | −0.02 | 0.17 |
| 68 | 5.80 | Mg 74% | 3.15 | 3.20 | 0.36 | 2.23 |
| 69 | 6.06 | Mg 60% | 1.45 | 2.19 | 0.30 | 1.31 |
| 70 | 6.10 | Br 90% | 0.24 | 0.60 | 0.49 | 0.44 |
| 71 | 6.16 | Br 79% | 0.56 | 0.90 | 0.52 | 0.66 |
| 72 | 6.26 | Br 98% | 0.14 | 0.36 | 0.59 | 0.36 |
| 73 | 6.64 | Mg 81% | 2.58 | 0.05 | 0.66 | 1.10 |
| 74 | 7.11 | Br 60% | 0.30 | 0.16 | 0.22 | 0.23 |
| 75 | 7.28 | Mg 77% | 2.05 | 0.12 | 0.65 | 0.94 |
| 76 | 7.37 | Mg 60% | 0.68 | 0.54 | 0.83 | 0.68 |
| 77 | 7.39 | Br 60% | 0.21 | 0.15 | 0.24 | 0.20 |
| 78 | 7.52 | Br 46% | 0.27 | 0.45 | 0.72 | 0.48 |
| 79 | 7.54 | Br 53% | 0.20 | 0.33 | 0.59 | 0.37 |
| 80 | 7.92 | Mg 86% | 1.13 | 0.25 | 0.80 | 0.73 |
| 81 | 8.23 | Mg 91% | 0.88 | −0.10 | 0.65 | 0.47 |
| 82 | 8.43 | Mg 88% | 0.57 | 0.00 | 1.33 | 0.63 |
| 83 | 8.65 | Mg 89% | 0.41 | 0.04 | 1.21 | 0.55 |
| 84 | 9.09 | Mg 87% | −0.08 | −0.33 | 0.82 | 0.14 |

Over the whole mesh, with the branches numbered by frequency at each wave vector:

| Branch | Range (THz) | Mean γ | Its standard deviation | Heat capacity at 300 K (k) | Mostly |
| --- | --- | --- | --- | --- | --- |
| 1 | 0.11 to 0.60 | 1.90 | 0.42 | 1.000 | Br 45% |
| 2 | 0.13 to 0.76 | 1.93 | 0.26 | 0.999 | Au 45% |
| 3 | 0.23 to 0.83 | 2.03 | 0.29 | 0.999 | Au 44% |
| 4 | 0.53 to 0.91 | 1.88 | 0.31 | 0.999 | Br 46% |
| 5 | 0.74 to 0.95 | 1.87 | 0.25 | 0.998 | Br 44% |
| 6 | 0.87 to 1.00 | 1.88 | 0.21 | 0.998 | Br 44% |
| 7 | 0.91 to 1.04 | 1.81 | 0.21 | 0.998 | Br 42% |
| 8 | 0.96 to 1.05 | 1.75 | 0.22 | 0.998 | Br 42% |
| 9 | 1.02 to 1.12 | 1.75 | 0.23 | 0.998 | Br 40% |
| 10 | 1.06 to 1.17 | 1.72 | 0.26 | 0.997 | Br 40% |
| 11 | 1.11 to 1.24 | 1.72 | 0.20 | 0.997 | Br 43% |
| 12 | 1.15 to 1.28 | 1.68 | 0.28 | 0.997 | Br 43% |
| 13 | 1.20 to 1.35 | 1.76 | 0.22 | 0.997 | Br 48% |
| 14 | 1.24 to 1.38 | 1.80 | 0.22 | 0.996 | Br 47% |
| 15 | 1.30 to 1.44 | 1.70 | 0.24 | 0.996 | Br 49% |
| 16 | 1.37 to 1.48 | 1.76 | 0.27 | 0.996 | Br 49% |
| 17 | 1.42 to 1.54 | 1.71 | 0.24 | 0.995 | Br 51% |
| 18 | 1.45 to 1.60 | 1.68 | 0.27 | 0.995 | Br 54% |
| 19 | 1.51 to 1.65 | 1.77 | 0.24 | 0.995 | Br 54% |
| 20 | 1.55 to 1.69 | 1.67 | 0.21 | 0.994 | Br 55% |
| 21 | 1.58 to 1.74 | 1.79 | 0.19 | 0.994 | Br 54% |
| 22 | 1.67 to 1.78 | 1.77 | 0.20 | 0.994 | Br 55% |
| 23 | 1.71 to 1.83 | 1.75 | 0.20 | 0.993 | Br 55% |
| 24 | 1.76 to 1.87 | 1.71 | 0.19 | 0.993 | Br 54% |
| 25 | 1.81 to 1.91 | 1.70 | 0.21 | 0.993 | Br 54% |
| 26 | 1.85 to 1.95 | 1.63 | 0.19 | 0.992 | Br 55% |
| 27 | 1.88 to 2.01 | 1.66 | 0.18 | 0.992 | Br 55% |
| 28 | 1.94 to 2.03 | 1.65 | 0.19 | 0.992 | Br 57% |
| 29 | 1.97 to 2.09 | 1.64 | 0.23 | 0.991 | Br 53% |
| 30 | 2.02 to 2.13 | 1.64 | 0.25 | 0.991 | Br 55% |
| 31 | 2.06 to 2.16 | 1.58 | 0.21 | 0.991 | Br 56% |
| 32 | 2.11 to 2.20 | 1.57 | 0.20 | 0.990 | Br 61% |
| 33 | 2.15 to 2.25 | 1.56 | 0.18 | 0.990 | Br 60% |
| 34 | 2.20 to 2.31 | 1.57 | 0.26 | 0.989 | Br 59% |
| 35 | 2.25 to 2.34 | 1.68 | 0.21 | 0.989 | Br 60% |
| 36 | 2.28 to 2.38 | 1.57 | 0.16 | 0.988 | Br 61% |
| 37 | 2.33 to 2.42 | 1.55 | 0.17 | 0.988 | Br 62% |
| 38 | 2.39 to 2.46 | 1.66 | 0.22 | 0.988 | Br 56% |
| 39 | 2.43 to 2.51 | 1.70 | 0.20 | 0.987 | Br 60% |
| 40 | 2.46 to 2.54 | 1.73 | 0.17 | 0.987 | Br 59% |
| 41 | 2.49 to 2.57 | 1.82 | 0.20 | 0.986 | Br 57% |
| 42 | 2.55 to 2.64 | 1.69 | 0.28 | 0.986 | Br 64% |
| 43 | 2.60 to 2.69 | 1.62 | 0.18 | 0.985 | Br 63% |
| 44 | 2.65 to 2.73 | 1.53 | 0.15 | 0.985 | Br 53% |
| 45 | 2.66 to 2.76 | 1.50 | 0.14 | 0.984 | Br 54% |
| 46 | 2.70 to 2.81 | 1.53 | 0.14 | 0.984 | Br 64% |
| 47 | 2.75 to 2.87 | 1.43 | 0.14 | 0.983 | Br 68% |
| 48 | 2.79 to 2.91 | 1.36 | 0.13 | 0.983 | Br 69% |
| 49 | 2.84 to 2.96 | 1.39 | 0.15 | 0.982 | Br 77% |
| 50 | 2.89 to 3.02 | 1.38 | 0.21 | 0.981 | Br 78% |
| 51 | 2.96 to 3.08 | 1.31 | 0.15 | 0.981 | Br 81% |
| 52 | 3.03 to 3.15 | 1.27 | 0.15 | 0.980 | Br 83% |
| 53 | 3.08 to 3.22 | 1.19 | 0.16 | 0.979 | Br 85% |
| 54 | 3.16 to 3.29 | 1.15 | 0.13 | 0.978 | Br 84% |
| 55 | 3.20 to 3.40 | 1.13 | 0.17 | 0.977 | Br 85% |
| 56 | 3.25 to 3.52 | 1.11 | 0.09 | 0.976 | Br 87% |
| 57 | 3.39 to 3.56 | 1.03 | 0.10 | 0.975 | Br 90% |
| 58 | 3.48 to 3.59 | 1.05 | 0.15 | 0.974 | Br 92% |
| 59 | 3.66 to 3.91 | 0.85 | 0.08 | 0.970 | Br 91% |
| 60 | 3.76 to 3.99 | 0.81 | 0.11 | 0.969 | Br 92% |
| 61 | 4.07 to 4.27 | 0.74 | 0.15 | 0.964 | Br 90% |
| 62 | 4.22 to 4.32 | 0.90 | 0.14 | 0.962 | Br 90% |
| 63 | 4.36 to 4.48 | 1.02 | 0.20 | 0.960 | Br 89% |
| 64 | 4.45 to 4.65 | 1.10 | 0.14 | 0.957 | Br 91% |
| 65 | 4.76 to 5.19 | 2.43 | 0.19 | 0.950 | Mg 51% |
| 66 | 4.83 to 5.25 | 1.66 | 1.17 | 0.947 | Br 65% |
| 67 | 5.23 to 5.51 | 1.01 | 0.99 | 0.942 | Br 67% |
| 68 | 5.48 to 5.86 | 2.14 | 0.17 | 0.934 | Mg 76% |
| 69 | 5.74 to 6.12 | 1.04 | 0.68 | 0.926 | Br 61% |
| 70 | 6.06 to 6.17 | 0.56 | 0.34 | 0.924 | Br 86% |
| 71 | 6.15 to 6.26 | 0.71 | 0.32 | 0.922 | Br 78% |
| 72 | 6.24 to 6.33 | 0.55 | 0.29 | 0.920 | Br 87% |
| 73 | 6.65 to 7.02 | 0.92 | 0.16 | 0.904 | Mg 78% |
| 74 | 7.07 to 7.16 | 0.38 | 0.19 | 0.899 | Br 51% |
| 75 | 7.15 to 7.34 | 0.81 | 0.11 | 0.896 | Mg 66% |
| 76 | 7.34 to 7.41 | 0.30 | 0.15 | 0.891 | Br 54% |
| 77 | 7.39 to 7.50 | 0.42 | 0.08 | 0.889 | Br 48% |
| 78 | 7.49 to 7.55 | 0.39 | 0.03 | 0.888 | Br 55% |
| 79 | 7.54 to 7.83 | 0.52 | 0.08 | 0.883 | Mg 59% |
| 80 | 7.84 to 8.08 | 0.74 | 0.04 | 0.875 | Mg 85% |
| 81 | 8.19 to 8.42 | 0.53 | 0.08 | 0.866 | Mg 90% |
| 82 | 8.41 to 8.64 | 0.60 | 0.02 | 0.858 | Mg 89% |
| 83 | 8.62 to 8.73 | 0.59 | 0.04 | 0.854 | Mg 89% |
| 84 | 9.07 to 9.17 | 0.16 | 0.02 | 0.840 | Mg 88% |

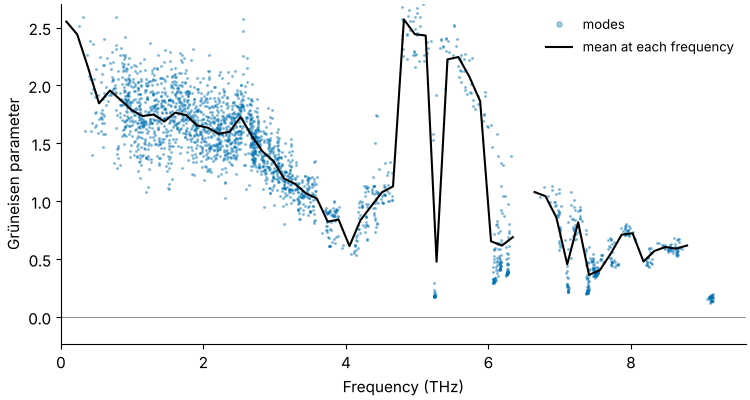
The volume Grüneisen parameters of 2,500 modes of S7 picked at random from the mesh, of which 5 lie outside the plot. A positive one softens as the crystal swells. Modes with a negative one hold 0.0% of the heat capacity at 300 K.

#### Expansion to first order

Warming at a fixed cell builds up a thermal pressure, positive in compression, whose slope with temperature is Σ c·γᵢ/V over the modes, where c is a mode's heat capacity. Letting the cell yield turns that into α = S·Σ c·γ/V. At 300 K, Cv = 2.9001 k per atom and V = 29.665 Å³ per atom, so Cv/V = 1.3498 MPa/K.

| Direction | γ, weighted by heat capacity | Thermal pressure's slope (MPa/K) | α (10⁻⁶/K) |
| --- | --- | --- | --- |
| xx | 1.401 | 1.891 | 29.76 |
| yy | 1.536 | 2.073 | 43.73 |
| zz | 1.231 | 1.662 | 23.90 |
| yz | 0.000 | −0.001 | −18.87 |
| xz | 0.076 | 0.103 | 26.74 |
| xy | −0.078 | −0.106 | −0.91 |

The first three add up to a volume coefficient of 97.4×10⁻⁶/K, and the shears are engineering strains. The tensor's principal values are 11.5, 36.4, 49.5×10⁻⁶/K. Zero-point motion alone swells the static cell by 0.62% in volume. The heat capacity at constant pressure adds T·V·α·C·α, which is 0.1221 k per atom at 300 K.

| T (K) | γ = αBV/Cv | α along a (10⁻⁶/K) | along b | along c | α volume | Volume over the static one (%) | Cp (J/(K mol of atoms)) |
| --- | --- | --- | --- | --- | --- | --- | --- |
| 30 | 1.722 | 12.27 | 16.64 | 15.27 | 41.60 | 0.674 | 8.300 |
| 40 | 1.667 | 15.75 | 22.50 | 19.61 | 54.42 | 0.723 | 11.233 |
| 50 | 1.624 | 18.34 | 27.15 | 22.28 | 63.72 | 0.782 | 13.521 |
| 75 | 1.542 | 22.58 | 34.65 | 25.37 | 77.77 | 0.961 | 17.446 |
| 100 | 1.488 | 25.08 | 38.47 | 26.66 | 85.17 | 1.166 | 19.874 |
| 125 | 1.453 | 26.64 | 40.51 | 27.41 | 89.45 | 1.384 | 21.451 |
| 150 | 1.431 | 27.65 | 41.68 | 27.89 | 92.11 | 1.611 | 22.519 |
| 200 | 1.405 | 28.81 | 42.87 | 28.47 | 95.06 | 2.080 | 23.834 |
| 250 | 1.392 | 29.41 | 43.43 | 28.78 | 96.54 | 2.560 | 24.606 |
| 300 | 1.384 | 29.75 | 43.73 | 28.96 | 97.39 | 3.045 | 25.128 |
| 350 | 1.380 | 29.97 | 43.91 | 29.08 | 97.91 | 3.533 | 25.522 |
| 400 | 1.376 | 30.11 | 44.03 | 29.16 | 98.25 | 4.023 | 25.843 |
| 450 | 1.374 | 30.21 | 44.11 | 29.21 | 98.49 | 4.515 | 26.120 |
| 500 | 1.373 | 30.28 | 44.16 | 29.25 | 98.66 | 5.008 | 26.370 |

Under 30 K the mesh is too coarse for the few modes that count. By 600 K the strain from warming has passed 1.7% in the mean or 3% in one direction, and a theory of first order gives no value.

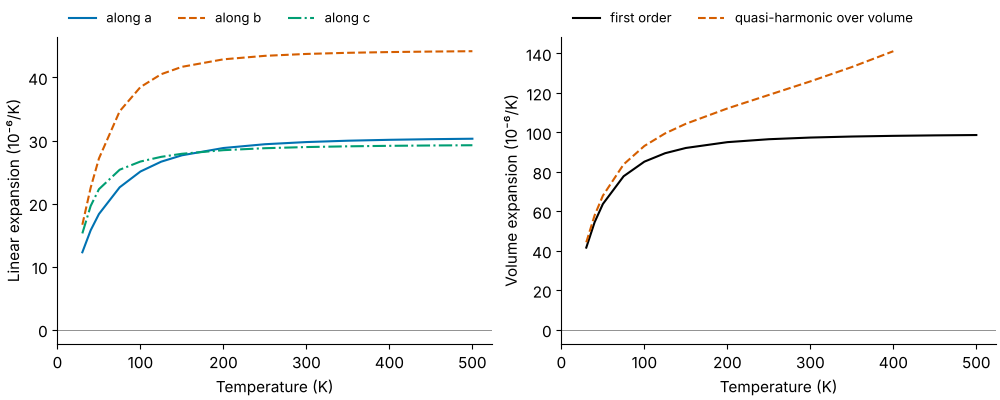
The coefficients of thermal expansion of S7, along the conventional cell's axes to first order (left) and of its volume (right). The first-order curves end before the strain from warming passes 1.7% in the mean or 3% in one direction. The quasi-harmonic curve ends where its least free energy leaves the volumes in the fit, or at 1,000 K.

#### The quasi-harmonic approximation over volume

At each of these volumes the cell's shape and the atoms were relaxed in the static potential, and the phonons were calculated again. Energies are in meV per atom, the static one being measured from the static minimum.

| Change (%) | Volume (Å³/atom) | Static energy | Static pressure (GPa) | Lowest mode (THz) | Mean (THz) | Phonons' free energy at 0 K | 300 K | 600 K | 900 K | In the fit |
| --- | --- | --- | --- | --- | --- | --- | --- | --- | --- | --- |
| −3.5 | 28.627 | 2.38 | 0.766 | 0.11 | 3.493 | 21.67 | −60.86 | −231.38 | −442.02 | yes |
| −2.0 | 29.072 | 0.75 | 0.414 | 0.11 | 3.436 | 21.32 | −62.45 | −234.50 | −446.67 | yes |
| −1.0 | 29.368 | 0.18 | 0.200 | 0.11 | 3.399 | 21.08 | −63.52 | −236.61 | −449.83 | yes |
| 0.0 | 29.665 | 0.00 | 0.000 | 0.11 | 3.362 | 20.86 | −64.62 | −238.77 | −453.06 | yes |
| 1.0 | 29.961 | 0.17 | −0.184 | 0.10 | 3.327 | 20.64 | −65.71 | −240.93 | −456.29 | yes |
| 2.0 | 30.258 | 0.67 | −0.354 | 0.10 | 3.293 | 20.43 | −66.77 | −243.01 | −459.40 | yes |
| 3.5 | 30.703 | 1.98 | −0.582 | 0.09 | 3.246 | 20.14 | −68.38 | −246.19 | −464.16 | yes |
| 5.0 | 31.148 | 3.87 | −0.772 | 0.08 | 3.203 | 19.87 | −69.97 | −249.33 | −468.85 | yes |
| 7.0 | 31.741 | 7.09 | −0.942 | 0.02 | 3.165 | 19.63 | −72.03 | −253.42 | −474.97 | no |
| 9.5 | 32.483 | 11.39 | −0.927 | 0.00i | 3.176 | 19.70 | −73.92 | −257.23 | −480.68 | no |

Modes that are imaginary or under 0.1 THz are left out of the sums, and take their entropy with them. So the fit uses the longest run of volumes round the static one in which a real lowest mode keeps a third of its frequency, the share that is left out changes by under 0.05%, the cell relaxed, and the results lie on smooth curves.

The static energy is fitted by a third-order Birch–Murnaghan curve, which gives the calculated pressures within 0.01 GPa, and the phonons' free energy by a parabola, which misses it at 300 K by at most 0.022 meV per atom. Their sum F is least at the equilibrium volume. There B = V·∂²F/∂V², α = (∂s/∂V)/B with s the entropy, and Cp = Cv + T·V·B·α².

| T (K) | Volume (Å³/atom) | B (GPa) | α volume (10⁻⁶/K) | The same to first order | Cp (J/(K mol of atoms)) |
| --- | --- | --- | --- | --- | --- |
| 0 | 29.8476 | 18.7 | 0.0 | 0.0 | 0.000 |
| 50 | 29.8980 | 18.4 | 67.9 | 63.7 | 13.629 |
| 75 | 29.9554 | 18.0 | 83.8 | 77.8 | 17.551 |
| 100 | 30.0216 | 17.7 | 93.1 | 85.2 | 19.978 |
| 125 | 30.0941 | 17.4 | 99.5 | 89.5 | 21.560 |
| 150 | 30.1710 | 17.0 | 104.4 | 92.1 | 22.639 |
| 200 | 30.3349 | 16.3 | 112.1 | 95.1 | 23.993 |
| 250 | 30.5107 | 15.6 | 119.0 | 96.5 | 24.833 |
| 300 | 30.6986 | 14.8 | 125.9 | 97.4 | 25.455 |
| 350 | 30.8978 | 14.1 | 133.1 | 97.9 | 25.983 |
| 400 | 31.1102 | 13.3 | 141.2 | 98.3 | 26.482 |

By 450 K the least free energy has left the volumes in the fit, and no value is given.

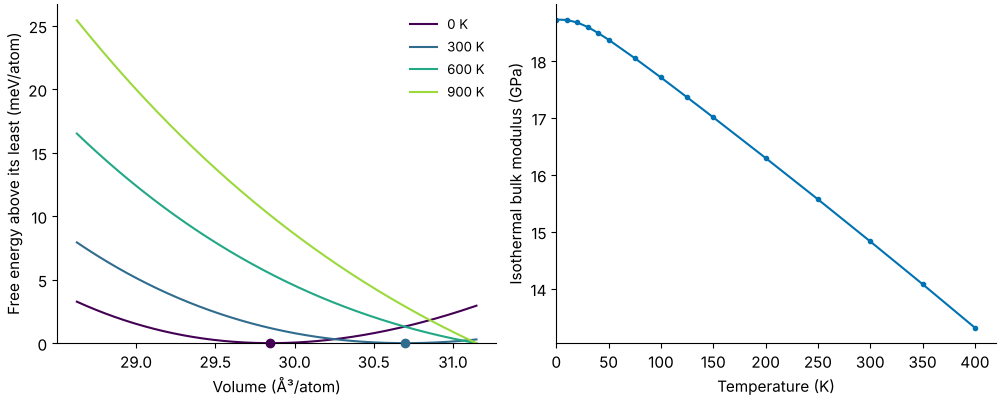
The fitted quasi-harmonic free energy of S7 against volume, each curve measured from its own lowest value, with a dot on each minimum that lies inside the range (left). The bulk modulus is the curvature at the minimum (right).

#### Error bars

The first-order calculation was repeated with a supercell of 112 atoms, a mesh of 8×6×4 and strains of ±1.0%. Its lowest mode is 0.15 THz. At 300 K the two runs give the following.

| Run | α along a (10⁻⁶/K) | along b | along c | α volume | γ = αBV/Cv | Static B (GPa) | Cp (J/(K mol of atoms)) | Entropy (J/(K mol of atoms)) |
| --- | --- | --- | --- | --- | --- | --- | --- | --- |
| Main | 29.75 | 43.73 | 28.96 | 97.39 | 1.38 | 19.18 | 25.13 | 46.59 |
| Repeated | 30.04 | 40.76 | 30.55 | 96.66 | 1.37 | 19.19 | 25.11 | 46.61 |

The fit over volume was repeated without an outer volume.

| Fit | B (GPa) | α volume (10⁻⁶/K) |
| --- | --- | --- |
| All volumes | 14.83 | 125.86 |
| Without the smallest | 14.97 | 123.92 |

| Value | Source | Arithmetic | Change |
| --- | --- | --- | --- |
| Volume expansion, first order (10⁻⁶/K) | supercell, mesh and strain | 96.66 − 97.39 | −0.73 |
| Volume expansion, first order (10⁻⁶/K) | the two theories | 125.86 − 97.39 | 28.47 |
| Volume expansion, quasi-harmonic over volume (10⁻⁶/K) | the two theories | 97.39 − 125.86 | −28.47 |
| Volume expansion, quasi-harmonic over volume (10⁻⁶/K) | the fit's range | 123.92 − 125.86 | −1.94 |
| Grüneisen parameter, αBV/Cv | supercell, mesh and strain | 1.37 − 1.38 | −0.01 |
| Grüneisen parameter, αBV/Cv | the two theories | 28.47 × 0.0142, which is BV/Cv in 10⁶ K | 0.40 |
| Cp (J/(K mol of atoms)) | supercell, mesh and strain | 25.11 − 25.13 | −0.02 |
| Cp (J/(K mol of atoms)) | the expansion's bar | 2 × 28.48/97.39 × 1.02, which is Cp − Cv | 0.60 |
| Vibrational entropy (J/(K mol of atoms)) | supercell, mesh and strain | 46.61 − 46.59 | 0.02 |
| Static bulk modulus (GPa) | supercell, mesh and strain | 19.19 − 19.18 | 0.01 |
| Bulk modulus, quasi-harmonic over volume (GPa) | the fit's range | 14.97 − 14.83 | 0.14 |

A value's bar is the root of the sum of the squares of its changes, and at least one in the last place that is printed.

### The polymorph's values

| At 300 K | Value | Error bar | The bar covers |
| --- | --- | --- | --- |
| Volume expansion, first order (10⁻⁶/K) | 97.4 | ±28.5 | supercell, mesh and strain; the two theories |
| Volume expansion, quasi-harmonic over volume (10⁻⁶/K) | 125.9 | ±28.5 | the two theories; the fit's range |
| Grüneisen parameter, αBV/Cv | 1.38 | ±0.40 | supercell, mesh and strain; the two theories |
| Cp (J/(K mol of atoms)) | 25.13 | ±0.60 | supercell, mesh and strain; the expansion's bar |
| Vibrational entropy (J/(K mol of atoms)) | 46.59 | ±0.02 | supercell, mesh and strain |
| Static bulk modulus (GPa) | 19.2 | ±0.1 | supercell, mesh and strain |
| Bulk modulus, quasi-harmonic over volume (GPa) | 14.8 | ±0.1 | the fit's range |
| Cp (J/(g K)) | 0.281 | ±0.007 | supercell, mesh and strain; the expansion's bar |
| Debye temperature of the hot limit, from the mean square frequency (K) | 251 | not calculated | nothing |

The linear expansion of S7 at 300 K, to first order and in 10⁻⁶/K, is:

| Run | Along a | Along b | Along c | Least principal value | Middle | Greatest |
| --- | --- | --- | --- | --- | --- | --- |
| Main | 29.8 | 43.7 | 29.0 | 11.5 | 36.4 | 49.5 |
| Repeated with other settings | 30.0 | 40.8 | 30.5 | 10.5 | 37.1 | 49.1 |

As a test, six supercells were drawn from the harmonic phonons' own distribution of displacements, with zero-point motion. This is the rms force that the harmonic constants miss in them, as a share of the whole, at the first of 100, 300 and 600 K where it passes 40%. A large share need not shift an element's mean frequency much.

| T (K) | All atoms of S7 | Mg | Br | Rb | Au |
| --- | --- | --- | --- | --- | --- |
| 600 | 45% | 48% | 45% | 56% | 39% |

No bar covers anharmonicity beyond the quasi-harmonic level or the functional's error. In S7 45% of the rms force at 600 K isn't harmonic, so its values at that temperature and above are rough. No separate long-range electric term is added to the phonons, so the splitting of longitudinal from transverse optical modes is missing at Γ and rough near it. Values above room temperature assume that the phase survives.

## Thermal conductivity of the lattice of polymorph S7

The phonons here are calculated in the learned interatomic potential that was used for the structure search.

Phonons carry heat in two ways. Each mode travels as a particle until it is scattered, which gives κ = Σ c·v·v·τ/V from its heat capacity c, group velocity v and lifetime τ. Where branches lie closer together than their widths, heat also passes between them like a wave. That second part, the coherence, comes from the terms of the Green–Kubo formula that join two different branches at one wave vector, each weighted by a Lorentzian of their difference in frequency with the sum of their widths. It is negligible in simple crystals, but its share grows with temperature, and it can dominate in large or soft cells. Both need the modes' widths, and so the cubic part of the energy.

### Polymorph S7

The structure (28 atoms in the primitive cell) is at rest in the potential, and its harmonic constants come from a supercell of 196 atoms.

#### How anharmonic it is

Six supercells were drawn at each temperature from the harmonic phonons' own distribution of displacements, with zero-point motion and without modes under 0.3 THz. The measure is the rms of the force that the harmonic constants miss, over the rms of the whole force. Perturbation theory is taken here to be rough where that passes 0.4.

| T (K) | All atoms | Mg | Br | Rb | Au |
| --- | --- | --- | --- | --- | --- |
| 100 | 0.204 | 0.230 | 0.199 | 0.254 | 0.184 |
| 300 | 0.337 | 0.377 | 0.332 | 0.379 | 0.304 |
| 600 | 0.455 | 0.475 | 0.451 | 0.555 | 0.389 |

#### Third-order force constants

Each atom of the primitive cell was moved by ±0.03 Å along each axis, together with each atom within 6.85 Å of it, in a supercell of 112 atoms. That took 47,952 supercells. From the force F on a third atom, Φ = −[F(+,+) − F(+,−) − F(−,+) + F(−,−)]/(4h²), where h is the step. The constants were kept for the 33,880 ordered sets of three atoms, the first in the primitive cell, that all lie within that range of one another. They should not depend on the order of the three, and averaging over the orders changed them by 1.22%. They should also sum to zero over any one atom, since moving the whole crystal costs nothing. The cut-off breaks that rule slightly, and restoring it changed them by 0.55%.

#### Widths

A mode decays into two others, or merges with one, at a rate given by the golden rule, and its width is that rate over 2π. The sum runs over a mesh of 192 wave vectors, of which 100 are distinct, with tetrahedra for the conservation of energy. Natural isotopes add a width that doesn't depend on temperature. Widths here are full widths in THz, and a lifetime is τ = 1/(2π × width). These are the optical modes at Γ. The rule fails for a mode that is wider than its frequency, and overstates the isotopes' width in a flat branch. No separate long-range electric term is added to the phonons, so the splitting of longitudinal from transverse optical modes is missing at Γ and rough near it.

| Mode | THz | Width at 100 K | 300 K | 600 K | From isotopes | Lifetime at 300 K (ps) |
| --- | --- | --- | --- | --- | --- | --- |
| 4 | 0.57 | 0.0155 | 0.0487 | 0.0978 | 0.0000 | 3.27 |
| 5 | 0.87 | 0.0153 | 0.0490 | 0.0988 | 0.0000 | 3.24 |
| 6 | 0.92 | 0.0173 | 0.0546 | 0.1098 | 0.0000 | 2.91 |
| 7 | 0.93 | 0.0149 | 0.0473 | 0.0952 | 0.0000 | 3.36 |
| 8 | 0.99 | 0.0172 | 0.0548 | 0.1103 | 0.0000 | 2.90 |
| 9 | 1.08 | 0.0197 | 0.0623 | 0.1253 | 0.0000 | 2.55 |
| 10 | 1.11 | 0.0164 | 0.0527 | 0.1063 | 0.0001 | 3.01 |
| 11 | 1.17 | 0.0159 | 0.0499 | 0.1003 | 0.0001 | 3.18 |
| 12 | 1.21 | 0.0246 | 0.0782 | 0.1573 | 0.0001 | 2.03 |
| 13 | 1.24 | 0.0199 | 0.0627 | 0.1261 | 0.0001 | 2.53 |
| 14 | 1.30 | 0.0238 | 0.0748 | 0.1503 | 0.0002 | 2.12 |
| 15 | 1.36 | 0.0271 | 0.0855 | 0.1718 | 0.0002 | 1.86 |
| 16 | 1.40 | 0.0207 | 0.0676 | 0.1366 | 0.0002 | 2.35 |
| 17 | 1.44 | 0.0250 | 0.0785 | 0.1578 | 0.0003 | 2.02 |
| 18 | 1.52 | 0.0299 | 0.0927 | 0.1860 | 0.0003 | 1.71 |
| 19 | 1.55 | 0.0320 | 0.0998 | 0.2004 | 0.0003 | 1.59 |
| 20 | 1.63 | 0.0231 | 0.0739 | 0.1489 | 0.0002 | 2.15 |
| 21 | 1.65 | 0.0345 | 0.1083 | 0.2177 | 0.0003 | 1.46 |
| 22 | 1.71 | 0.0225 | 0.0715 | 0.1440 | 0.0003 | 2.22 |
| 23 | 1.75 | 0.0246 | 0.0778 | 0.1565 | 0.0002 | 2.04 |
| 24 | 1.81 | 0.0282 | 0.0896 | 0.1802 | 0.0003 | 1.77 |
| 25 | 1.85 | 0.0277 | 0.0861 | 0.1730 | 0.0002 | 1.84 |
| 26 | 1.89 | 0.0281 | 0.0861 | 0.1725 | 0.0004 | 1.84 |
| 27 | 1.93 | 0.0404 | 0.1241 | 0.2488 | 0.0004 | 1.28 |
| 28 | 1.98 | 0.0327 | 0.1008 | 0.2023 | 0.0006 | 1.57 |
| 29 | 2.05 | 0.0473 | 0.1441 | 0.2887 | 0.0006 | 1.10 |
| 30 | 2.06 | 0.0321 | 0.0989 | 0.1985 | 0.0006 | 1.60 |
| 31 | 2.10 | 0.0564 | 0.1690 | 0.3381 | 0.0007 | 0.938 |
| 32 | 2.16 | 0.0390 | 0.1206 | 0.2419 | 0.0005 | 1.31 |
| 33 | 2.20 | 0.0310 | 0.0949 | 0.1902 | 0.0005 | 1.67 |
| 34 | 2.24 | 0.0410 | 0.1271 | 0.2551 | 0.0005 | 1.25 |
| 35 | 2.33 | 0.0304 | 0.0936 | 0.1878 | 0.0005 | 1.69 |
| 36 | 2.36 | 0.0475 | 0.1486 | 0.2987 | 0.0006 | 1.07 |
| 37 | 2.40 | 0.0424 | 0.1370 | 0.2763 | 0.0006 | 1.16 |
| 38 | 2.42 | 0.0576 | 0.1780 | 0.3573 | 0.0011 | 0.889 |
| 39 | 2.44 | 0.0550 | 0.1677 | 0.3361 | 0.0012 | 0.943 |
| 40 | 2.49 | 0.0452 | 0.1388 | 0.2784 | 0.0008 | 1.14 |
| 41 | 2.51 | 0.0513 | 0.1626 | 0.3276 | 0.0011 | 0.972 |
| 42 | 2.58 | 0.0475 | 0.1616 | 0.3280 | 0.0004 | 0.983 |
| 43 | 2.64 | 0.0489 | 0.1516 | 0.3046 | 0.0007 | 1.05 |
| 44 | 2.70 | 0.0300 | 0.0928 | 0.1863 | 0.0006 | 1.71 |
| 45 | 2.73 | 0.0424 | 0.1301 | 0.2611 | 0.0011 | 1.21 |
| 46 | 2.76 | 0.0614 | 0.1990 | 0.4018 | 0.0010 | 0.796 |
| 47 | 2.78 | 0.0519 | 0.1568 | 0.3141 | 0.0008 | 1.01 |
| 48 | 2.91 | 0.0403 | 0.1273 | 0.2564 | 0.0013 | 1.24 |
| 49 | 2.94 | 0.0556 | 0.1781 | 0.3592 | 0.0008 | 0.889 |
| 50 | 3.01 | 0.0545 | 0.1699 | 0.3414 | 0.0005 | 0.934 |
| 51 | 3.05 | 0.0500 | 0.1586 | 0.3197 | 0.0042 | 0.977 |
| 52 | 3.12 | 0.0397 | 0.1304 | 0.2640 | 0.0036 | 1.19 |
| 53 | 3.15 | 0.0568 | 0.1839 | 0.3713 | 0.0018 | 0.857 |
| 54 | 3.21 | 0.0389 | 0.1237 | 0.2492 | 0.0009 | 1.28 |
| 55 | 3.28 | 0.0480 | 0.1522 | 0.3064 | 0.0008 | 1.04 |
| 56 | 3.42 | 0.0540 | 0.1758 | 0.3553 | 0.0005 | 0.903 |
| 57 | 3.44 | 0.0539 | 0.1790 | 0.3625 | 0.0018 | 0.880 |
| 58 | 3.51 | 0.0616 | 0.2026 | 0.4100 | 0.0013 | 0.780 |
| 59 | 3.66 | 0.0395 | 0.1310 | 0.2652 | 0.0008 | 1.21 |
| 60 | 3.76 | 0.0326 | 0.1008 | 0.2026 | 0.0008 | 1.57 |
| 61 | 4.14 | 0.0683 | 0.2265 | 0.4596 | 0.0031 | 0.693 |
| 62 | 4.29 | 0.0570 | 0.1690 | 0.3381 | 0.0062 | 0.908 |
| 63 | 4.42 | 0.0684 | 0.2061 | 0.4131 | 0.0031 | 0.761 |
| 64 | 4.65 | 0.0705 | 0.2082 | 0.4162 | 0.0010 | 0.761 |
| 65 | 4.77 | 0.2505 | 0.7960 | 1.6040 | 0.0000 | 0.200 |
| 66 | 4.81 | 0.2299 | 0.7008 | 1.4062 | 0.0060 | 0.225 |
| 67 | 5.25 | 0.0493 | 0.1473 | 0.2947 | 0.1428 | 0.549 |
| 68 | 5.80 | 0.2636 | 0.7913 | 1.5856 | 0.0066 | 0.199 |
| 69 | 6.06 | 0.1435 | 0.4321 | 0.8665 | 0.0110 | 0.359 |
| 70 | 6.10 | 0.0365 | 0.1095 | 0.2194 | 0.0168 | 1.26 |
| 71 | 6.16 | 0.0753 | 0.2292 | 0.4599 | 0.0206 | 0.637 |
| 72 | 6.26 | 0.0281 | 0.0835 | 0.1670 | 0.0680 | 1.05 |
| 73 | 6.64 | 0.1572 | 0.4623 | 0.9240 | 0.0006 | 0.344 |
| 74 | 7.11 | 0.0370 | 0.1013 | 0.2007 | 0.0638 | 0.964 |
| 75 | 7.28 | 0.1289 | 0.3645 | 0.7252 | 0.0251 | 0.409 |
| 76 | 7.37 | 0.1953 | 0.5351 | 1.0606 | 0.0460 | 0.274 |
| 77 | 7.39 | 0.0196 | 0.0531 | 0.1052 | 0.0501 | 1.54 |
| 78 | 7.52 | 0.1044 | 0.2802 | 0.5540 | 0.0399 | 0.497 |
| 79 | 7.54 | 0.0626 | 0.1657 | 0.3270 | 0.0013 | 0.953 |
| 80 | 7.92 | 0.1811 | 0.4778 | 0.9427 | 0.1115 | 0.270 |
| 81 | 8.23 | 0.2050 | 0.5242 | 1.0300 | 0.3932 | 0.173 |
| 82 | 8.43 | 0.1400 | 0.3585 | 0.7043 | 0.0652 | 0.376 |
| 83 | 8.65 | 0.1488 | 0.3767 | 0.7391 | 0.3618 | 0.216 |
| 84 | 9.09 | 0.1378 | 0.3422 | 0.6696 | 0.2941 | 0.250 |

Over the whole mesh at 300 K, with the branches numbered by frequency and the means weighted by heat capacity:

| Branch | Mean THz | Heat capacity (kJ/(m³ K)) | Mean speed (km/s) | Mean width (THz) | Particle conductivity (mW/(m K)) |
| --- | --- | --- | --- | --- | --- |
| 1 | 0.47 | 16.5 | 0.506 | 0.0308 | 22.5 |
| 2 | 0.57 | 16.5 | 0.671 | 0.0275 | 30.1 |
| 3 | 0.70 | 16.5 | 0.567 | 0.0312 | 19.0 |
| 4 | 0.79 | 16.6 | 0.441 | 0.0444 | 6.5 |
| 5 | 0.87 | 16.6 | 0.268 | 0.0486 | 2.0 |
| 6 | 0.92 | 16.6 | 0.258 | 0.0476 | 1.6 |
| 7 | 0.97 | 16.6 | 0.230 | 0.0505 | 1.2 |
| 8 | 1.01 | 16.6 | 0.221 | 0.0550 | 1.0 |
| 9 | 1.07 | 16.6 | 0.214 | 0.0567 | 0.9 |
| 10 | 1.11 | 16.6 | 0.239 | 0.0611 | 1.0 |
| 11 | 1.17 | 16.6 | 0.227 | 0.0666 | 0.9 |
| 12 | 1.22 | 16.6 | 0.239 | 0.0628 | 1.1 |
| 13 | 1.27 | 16.6 | 0.240 | 0.0728 | 0.9 |
| 14 | 1.32 | 16.6 | 0.264 | 0.0755 | 1.1 |
| 15 | 1.37 | 16.6 | 0.242 | 0.0792 | 0.9 |
| 16 | 1.43 | 16.6 | 0.257 | 0.0801 | 1.0 |
| 17 | 1.48 | 16.5 | 0.234 | 0.0808 | 0.8 |
| 18 | 1.53 | 16.5 | 0.243 | 0.0831 | 0.8 |
| 19 | 1.57 | 16.5 | 0.215 | 0.0843 | 0.6 |
| 20 | 1.62 | 16.5 | 0.231 | 0.0826 | 0.7 |
| 21 | 1.67 | 16.5 | 0.227 | 0.0859 | 0.7 |
| 22 | 1.72 | 16.5 | 0.231 | 0.0858 | 0.7 |
| 23 | 1.76 | 16.5 | 0.232 | 0.0854 | 0.7 |
| 24 | 1.81 | 16.5 | 0.220 | 0.0875 | 0.7 |
| 25 | 1.86 | 16.5 | 0.214 | 0.0917 | 0.5 |
| 26 | 1.90 | 16.5 | 0.190 | 0.0945 | 0.4 |
| 27 | 1.94 | 16.5 | 0.210 | 0.1003 | 0.5 |
| 28 | 1.99 | 16.5 | 0.202 | 0.1031 | 0.4 |
| 29 | 2.03 | 16.5 | 0.210 | 0.1060 | 0.5 |
| 30 | 2.07 | 16.5 | 0.203 | 0.1080 | 0.4 |
| 31 | 2.11 | 16.5 | 0.228 | 0.1136 | 0.5 |
| 32 | 2.16 | 16.5 | 0.195 | 0.1188 | 0.3 |
| 33 | 2.20 | 16.5 | 0.180 | 0.1207 | 0.3 |
| 34 | 2.25 | 16.4 | 0.212 | 0.1215 | 0.4 |
| 35 | 2.30 | 16.4 | 0.196 | 0.1334 | 0.3 |
| 36 | 2.34 | 16.4 | 0.181 | 0.1313 | 0.3 |
| 37 | 2.38 | 16.4 | 0.171 | 0.1334 | 0.2 |
| 38 | 2.43 | 16.4 | 0.183 | 0.1313 | 0.3 |
| 39 | 2.47 | 16.4 | 0.155 | 0.1453 | 0.2 |
| 40 | 2.51 | 16.4 | 0.137 | 0.1480 | 0.1 |
| 41 | 2.54 | 16.4 | 0.139 | 0.1533 | 0.1 |
| 42 | 2.59 | 16.4 | 0.155 | 0.1469 | 0.2 |
| 43 | 2.65 | 16.4 | 0.151 | 0.1493 | 0.2 |
| 44 | 2.69 | 16.4 | 0.129 | 0.1342 | 0.1 |
| 45 | 2.71 | 16.4 | 0.146 | 0.1400 | 0.2 |
| 46 | 2.75 | 16.4 | 0.171 | 0.1519 | 0.2 |
| 47 | 2.80 | 16.3 | 0.195 | 0.1476 | 0.3 |
| 48 | 2.85 | 16.3 | 0.204 | 0.1496 | 0.3 |
| 49 | 2.91 | 16.3 | 0.214 | 0.1597 | 0.4 |
| 50 | 2.97 | 16.3 | 0.200 | 0.1568 | 0.3 |
| 51 | 3.03 | 16.3 | 0.195 | 0.1551 | 0.3 |
| 52 | 3.08 | 16.3 | 0.170 | 0.1527 | 0.2 |
| 53 | 3.14 | 16.3 | 0.212 | 0.1511 | 0.4 |
| 54 | 3.22 | 16.3 | 0.251 | 0.1528 | 0.5 |
| 55 | 3.31 | 16.2 | 0.323 | 0.1593 | 0.7 |
| 56 | 3.39 | 16.2 | 0.387 | 0.1618 | 1.0 |
| 57 | 3.47 | 16.2 | 0.257 | 0.1542 | 0.5 |
| 58 | 3.55 | 16.2 | 0.212 | 0.1549 | 0.4 |
| 59 | 3.76 | 16.1 | 0.339 | 0.1584 | 0.9 |
| 60 | 3.85 | 16.1 | 0.302 | 0.1588 | 0.9 |
| 61 | 4.17 | 16.0 | 0.267 | 0.2150 | 0.3 |
| 62 | 4.28 | 16.0 | 0.292 | 0.2192 | 0.4 |
| 63 | 4.41 | 15.9 | 0.286 | 0.2503 | 0.4 |
| 64 | 4.56 | 15.9 | 0.367 | 0.2501 | 0.6 |
| 65 | 4.91 | 15.8 | 0.607 | 0.6186 | 0.7 |
| 66 | 5.09 | 15.7 | 0.792 | 0.4909 | 1.8 |
| 67 | 5.30 | 15.7 | 0.451 | 0.4782 | 0.7 |
| 68 | 5.66 | 15.5 | 0.771 | 0.7593 | 1.0 |
| 69 | 6.01 | 15.4 | 0.438 | 0.3614 | 0.6 |
| 70 | 6.12 | 15.4 | 0.224 | 0.1949 | 0.3 |
| 71 | 6.18 | 15.3 | 0.186 | 0.2458 | 0.2 |
| 72 | 6.27 | 15.3 | 0.135 | 0.2007 | 0.1 |
| 73 | 6.91 | 15.0 | 0.494 | 0.4712 | 0.6 |
| 74 | 7.11 | 14.9 | 0.108 | 0.2259 | 0.1 |
| 75 | 7.23 | 14.9 | 0.321 | 0.4408 | 0.2 |
| 76 | 7.38 | 14.8 | 0.076 | 0.1608 | 0.0 |
| 77 | 7.46 | 14.8 | 0.148 | 0.1917 | 0.1 |
| 78 | 7.52 | 14.8 | 0.100 | 0.1646 | 0.1 |
| 79 | 7.69 | 14.7 | 0.412 | 0.4379 | 0.5 |
| 80 | 7.95 | 14.6 | 0.411 | 0.6182 | 0.2 |
| 81 | 8.27 | 14.4 | 0.305 | 0.6743 | 0.2 |
| 82 | 8.53 | 14.3 | 0.276 | 0.5265 | 0.1 |
| 83 | 8.67 | 14.2 | 0.196 | 0.6593 | 0.1 |
| 84 | 9.12 | 14.0 | 0.156 | 0.9307 | 0.0 |

The heat capacity comes to 1.35 MJ/(m³ K), and the last column to 0.120 W/(m K). The mean mode moves at 0.26 km/s and has a width of 0.19 THz, against a mean spacing between branches of 9.17/84 = 0.11 THz. Weighted by the particle conductivity, the median speed is 0.93 km/s, the median lifetime 5.4 ps and the median mean free path 5.0 nm.

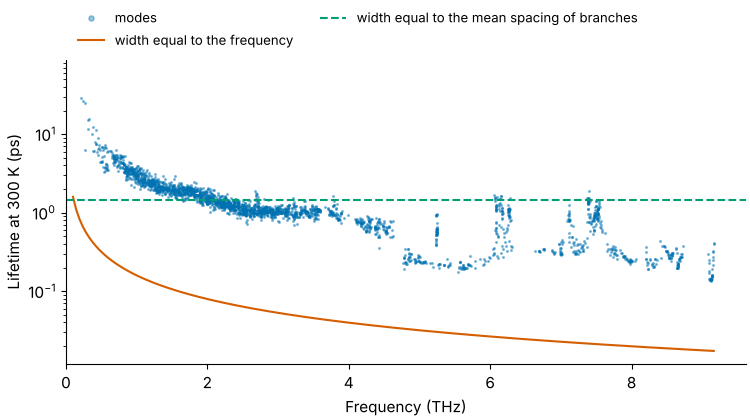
The lifetimes at 300 K of 2,500 modes of S7, picked at random from the mesh's distinct wave vectors. Modes below the dashed line overlap their neighbours, as do some above it where branches crowd. Below the solid line a mode would hardly oscillate, and none of those drawn lies there.

#### The conductivity

Conductivities are in W/(m K). x, y and z are the Cartesian axes in which the conventional cell's unit vectors are a = (1.000, 0.000, 0.000), b = (0.000, 1.000, 0.000), c = (−0.037, −0.257, 0.966).

| T (K) | xx | yy | zz | yz | xz | xy | Mean as particles | Mean between branches | Mean in total | Width ÷ frequency, capped at 100%, mean by heat capacity |
| --- | --- | --- | --- | --- | --- | --- | --- | --- | --- | --- |
| 50 | 0.986 | 0.858 | 0.658 | 0.034 | 0.006 | −0.105 | 0.781 | 0.053 | 0.834 | 0.8% |
| 100 | 0.544 | 0.516 | 0.366 | 0.018 | 0.002 | −0.051 | 0.363 | 0.112 | 0.475 | 1.7% |
| 150 | 0.431 | 0.426 | 0.296 | 0.015 | 0.001 | −0.039 | 0.241 | 0.144 | 0.384 | 2.6% |
| 200 | 0.379 | 0.383 | 0.266 | 0.014 | 0.001 | −0.033 | 0.180 | 0.162 | 0.343 | 3.5% |
| 300 | 0.330 | 0.340 | 0.242 | 0.014 | 0.001 | −0.028 | 0.120 | 0.184 | 0.304 | 5.3% |
| 400 | 0.306 | 0.319 | 0.233 | 0.015 | 0.001 | −0.025 | 0.090 | 0.195 | 0.286 | 7.1% |
| 500 | 0.292 | 0.306 | 0.228 | 0.016 | 0.001 | −0.024 | 0.072 | 0.203 | 0.275 | 8.8% |
| 600 | 0.282 | 0.297 | 0.227 | 0.017 | 0.001 | −0.023 | 0.060 | 0.208 | 0.269 | 10.6% |
| 750 | 0.271 | 0.288 | 0.226 | 0.019 | 0.002 | −0.022 | 0.048 | 0.213 | 0.262 | 13.2% |
| 900 | 0.263 | 0.281 | 0.226 | 0.021 | 0.002 | −0.022 | 0.040 | 0.216 | 0.257 | 15.9% |

At 300 K the principal values are 0.240, 0.308 and 0.364, and the terms between branches give 60% of the mean. From 300 to 600 K the mean goes as T to the power −0.18, where particles with a classical heat capacity would give −1. The value at 50 K hangs on few modes, and is the least sure.

With the heat capacity C, the mean conductivity gives the diffusivity κ/C, which sets how fast a change of temperature spreads, and the effusivity √(κC), which sets how much heat a surface takes up.

| T (K) | κ (W/(m K)) | C (MJ/(m³ K)) | Diffusivity (mm²/s) | Effusivity (W √s/(m² K)) |
| --- | --- | --- | --- | --- |
| 100 | 0.475 | 1.10 | 0.433 | 720 |
| 300 | 0.304 | 1.35 | 0.225 | 640 |
| 600 | 0.269 | 1.38 | 0.194 | 610 |

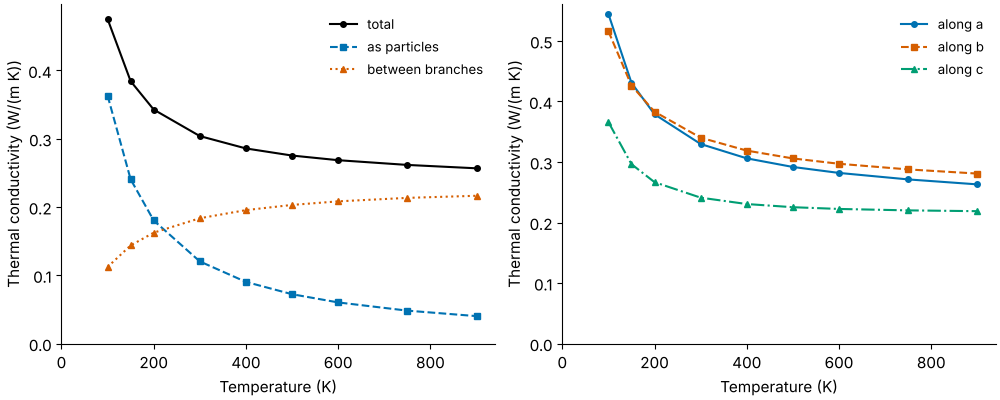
The lattice's thermal conductivity of S7, from the first run (on a mesh, with Lorentzian lines), as the mean over directions with its two parts (left), and in total along the conventional cell's axes (right).

#### Which phonons carry it

| Frequency (THz) | Particle conductivity at 300 K (mW/(m K)) |
| --- | --- |
| 0.00 to 0.46 | 42.9 |
| 0.46 to 0.92 | 38.0 |
| 0.92 to 1.38 | 9.3 |
| 1.38 to 1.83 | 6.9 |
| 1.83 to 2.29 | 4.6 |
| 2.29 to 2.75 | 2.2 |
| 2.75 to 3.21 | 2.3 |
| 3.21 to 3.67 | 3.1 |
| 3.67 to 4.13 | 1.8 |
| 4.13 to 4.59 | 1.5 |
| 4.59 to 5.04 | 1.4 |
| 5.04 to 5.50 | 1.9 |
| 5.50 to 5.96 | 1.3 |
| 5.96 to 6.42 | 0.8 |
| 6.42 to 6.88 | 0.3 |
| 6.88 to 7.34 | 0.5 |
| 7.34 to 7.80 | 0.7 |
| 7.80 to 8.25 | 0.3 |
| 8.25 to 8.71 | 0.3 |
| 8.71 to 9.17 | 0.0 |

| Mean free path up to (nm) | Share of the particle conductivity |
| --- | --- |
| 0.12 | 0.8% |
| 0.24 | 4.8% |
| 0.48 | 16.0% |
| 0.96 | 29.0% |
| 1.9 | 36.6% |
| 3.9 | 44.6% |
| 7.7 | 60.8% |
| 15 | 72.5% |
| 31 | 90.8% |

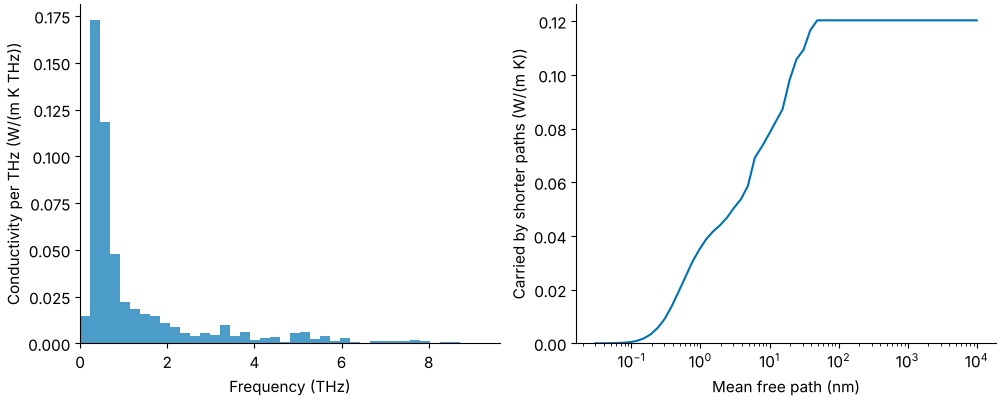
Which phonons of S7 carry the particle part of the conductivity at 300 K, by frequency (left) and accumulated over mean free path (right). Half of it comes from under 0.6 THz, and half from paths shorter than 5.0 nm.

Walls a distance L apart add a rate of about v/L to each mode. This is the mean conductivity with them, taking the terms between branches as unchanged, beside that of an isotopically pure crystal.

| T (K) | Large crystal | L = 10 nm | L = 30 nm | L = 100 nm | L = 1,000 nm | No isotopes |
| --- | --- | --- | --- | --- | --- | --- |
| 100 | 0.475 | 0.272 | 0.336 | 0.401 | 0.464 | 0.478 |
| 300 | 0.304 | 0.262 | 0.280 | 0.294 | 0.303 | 0.304 |
| 600 | 0.269 | 0.254 | 0.261 | 0.266 | 0.268 | 0.269 |

#### Convergence

At 300 K, as means over directions in W/(m K):

| Run | Wave vectors | Range of the constants (Å) | As particles | Between branches | Total |
| --- | --- | --- | --- | --- | --- |
| Main | 192 | 6.85 | 0.120 | 0.184 | 0.304 |
| Coarser mesh | 72 | 6.85 | 0.105 | 0.184 | 0.289 |
| Coarser mesh and shorter range | 72 | 5.62 | 0.105 | 0.184 | 0.289 |

The runs' differences give an error bar on the mean at 300 K. Where the finer mesh gives more, what a mesh misses is taken to go as its spacing.

| Source | Arithmetic | Change (W/(m K)) |
| --- | --- | --- |
| Mesh, carried on to an endless one | (0.304 − 0.289)/(∛(192/72) − 1) | 0.039 |
| Range of the constants | 0.289 − 0.289 | 0.000 |

The root of the sum of their squares is 0.039 W/(m K).

A finite mesh misses the longest sound waves, and relaxation times treat collisions that keep the crystal momentum as if they resisted the flow. Both tend to make the value too low, and leaving out four-phonon scattering and defects makes it too high.

### The polymorph's values

At 300 K the mean is 0.30 ± 0.04 W/(m K). That bar is the mean's alone, and covers the mesh and the range of the third-order constants, but those constants weren't tested against DFT for S7. It doesn't cover the harmonic supercell's size, four-phonon scattering, the shift of frequencies with temperature or defects, which may matter more.

At 300 K S7 conducts 0.330, 0.340 and 0.241 W/(m K) along its conventional axes a, b and c. Half of its particle part comes from mean free paths under 5.0 nm, and grains of 30 nm would bring the mean down to 0.280 W/(m K).

In S7 45% of the rms force at 600 K isn't harmonic, so its values at that temperature and above are rough. No separate long-range electric term is added to the phonons, so the splitting of longitudinal from transverse optical modes is missing at Γ and rough near it. The values are for a perfect crystal, and assume that the phase survives at each temperature.



## Inelastic neutron scattering of polymorph S7

The phonons here are calculated in the learned interatomic potential that was used for the structure search.

A neutron that creates a phonon loses that phonon's energy, so the scattering at each momentum transfer Q maps the spectrum. For one mode of angular frequency ω and eigenvector e, the strength is |Σ b·exp(−Q·U·Q/2)·(Q·e)/√m|²·(n + 1)·ħ/(2ω). Σ runs over the primitive cell's N atoms, b is the natural element's coherent scattering length in pymatgen's table, U the atom's mean square displacement, m its mass and n the mode's occupation. The dynamical matrix is taken at Q with the atoms' positions in its phases, so e already holds the phase factor through which the atoms interfere. S(Q, E) is the sum of the strengths in an energy bin, averaged over the directions of Q, and divided by N and by the bin's width. Modes under 0.1 THz are left out.

### Polymorph S7

The phonons are the learned potential's, from a supercell of 196 atoms. In each of 40 shells of Q, 0.25 1/Å thick, 100 vectors were drawn at random. The table gives S(Q, E) in thousandths of fm² per meV and atom, averaged over ranges of Q in 1/Å. Empty rows are skipped. Below the optical modes the scattering comes from few of the vectors, and is the least sure. Warming fills the low modes, but its thermal factor also weakens every one-phonon line, so the warm spectrum can lie under the cold one at high energies.

| Energy (meV) | 20 K, Q 0 to 2 | 20 K, Q 2 to 4 | 20 K, Q 4 to 6 | 20 K, Q 6 to 8 | 20 K, Q 8 to 10 | 300 K, Q 2 to 10 |
| --- | --- | --- | --- | --- | --- | --- |
| 0.0 to 1.0 | 3.4 | 13.8 | 37.5 | 48.5 | 128.6 | 218.3 |
| 1.0 to 2.0 | 5.3 | 91.2 | 170.8 | 332.0 | 469.2 | 823.7 |
| 2.0 to 3.0 | 10.7 | 105.0 | 261.0 | 466.3 | 695.9 | 854.4 |
| 3.0 to 3.9 | 12.3 | 138.1 | 355.1 | 579.0 | 870.4 | 945.7 |
| 3.9 to 4.9 | 15.1 | 136.6 | 331.0 | 572.4 | 858.7 | 757.8 |
| 4.9 to 5.9 | 12.6 | 104.3 | 265.1 | 453.5 | 669.0 | 510.8 |
| 5.9 to 6.9 | 11.4 | 91.3 | 245.5 | 416.3 | 617.3 | 428.2 |
| 6.9 to 7.9 | 10.7 | 94.4 | 228.1 | 409.1 | 601.5 | 397.1 |
| 7.9 to 8.9 | 10.3 | 83.1 | 214.3 | 368.4 | 553.4 | 327.4 |
| 8.9 to 9.9 | 9.6 | 78.3 | 196.7 | 344.6 | 498.4 | 285.3 |
| 9.9 to 10.8 | 9.9 | 71.3 | 178.4 | 311.8 | 465.9 | 242.6 |
| 10.8 to 11.8 | 9.2 | 62.2 | 159.8 | 286.6 | 431.1 | 216.8 |
| 11.8 to 12.8 | 6.0 | 44.8 | 118.4 | 210.2 | 305.4 | 163.3 |
| 12.8 to 13.8 | 3.6 | 34.4 | 87.0 | 153.7 | 224.0 | 121.2 |
| 13.8 to 14.8 | 3.4 | 29.7 | 76.8 | 129.6 | 198.4 | 102.0 |
| 14.8 to 15.8 | 1.2 | 12.4 | 31.4 | 57.2 | 82.9 | 42.2 |
| 15.8 to 16.8 | 0.8 | 6.7 | 22.6 | 35.5 | 56.9 | 26.4 |
| 16.8 to 17.7 | 2.0 | 13.5 | 34.8 | 67.4 | 98.3 | 43.7 |
| 17.7 to 18.7 | 2.1 | 13.1 | 35.3 | 67.5 | 94.8 | 42.5 |
| 18.7 to 19.7 | 1.0 | 4.6 | 12.3 | 24.0 | 36.1 | 15.4 |
| 19.7 to 20.7 | 2.8 | 10.9 | 27.6 | 47.4 | 70.1 | 30.8 |
| 20.7 to 21.7 | 1.7 | 7.9 | 20.3 | 36.1 | 56.1 | 18.1 |
| 21.7 to 22.7 | 1.1 | 5.9 | 15.8 | 27.6 | 39.9 | 14.3 |
| 22.7 to 23.7 | 1.4 | 7.6 | 18.9 | 33.7 | 51.3 | 20.3 |
| 23.7 to 24.6 | 1.1 | 5.1 | 12.4 | 23.5 | 28.7 | 12.8 |
| 24.6 to 25.6 | 2.4 | 15.8 | 35.7 | 73.0 | 100.8 | 30.0 |
| 25.6 to 26.6 | 1.2 | 7.9 | 19.1 | 36.7 | 51.6 | 15.1 |
| 26.6 to 27.6 | 0.0 | 0.3 | 0.7 | 1.6 | 2.4 | 0.8 |
| 27.6 to 28.6 | 0.6 | 3.0 | 6.7 | 10.2 | 16.3 | 6.1 |
| 28.6 to 29.6 | 2.1 | 8.9 | 25.4 | 46.0 | 64.0 | 20.2 |
| 29.6 to 30.6 | 2.2 | 9.9 | 25.8 | 48.4 | 70.5 | 21.5 |
| 30.6 to 31.5 | 2.5 | 9.4 | 27.9 | 56.3 | 75.1 | 20.2 |
| 31.5 to 32.5 | 1.1 | 5.1 | 14.6 | 24.2 | 34.5 | 12.3 |
| 32.5 to 33.5 | 1.3 | 6.8 | 17.4 | 29.9 | 47.1 | 15.2 |
| 33.5 to 34.5 | 1.1 | 5.8 | 15.9 | 29.2 | 39.5 | 13.8 |
| 34.5 to 35.5 | 1.3 | 7.2 | 18.4 | 31.8 | 48.8 | 15.8 |
| 35.5 to 36.5 | 1.4 | 7.8 | 19.6 | 36.1 | 53.2 | 17.1 |
| 37.5 to 38.4 | 1.1 | 6.2 | 16.3 | 31.1 | 43.9 | 13.5 |

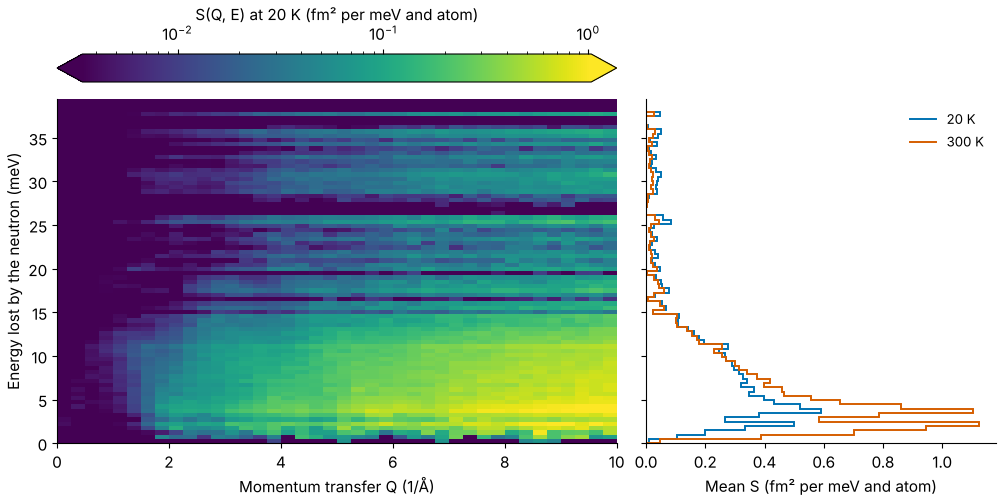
The coherent one-phonon scattering by a powder of S7 at 20 K (left, on a logarithmic scale), and its mean over Q from 2 to 10 1/Å at two temperatures (right). The speckle comes from sampling 100 vectors in each shell of Q.

These are the peaks of the mean spectrum at 20 K. A peak is a bin, 0.49 meV wide, that stands over three combined standard errors above the dip between it and any higher one. The search starts after the first bin that lies wholly above 0.1 THz, and at most the ten highest are listed.

| Energy (meV) | THz | S (fm² per meV and atom) | Standard error of S over ten batches of directions |
| --- | --- | --- | --- |
| 2.2 | 0.54 | 0.4986 | ±0.0147 |
| 3.7 | 0.89 | 0.5903 | ±0.0063 |
| 11.1 | 2.68 | 0.2756 | ±0.0047 |
| 15.5 | 3.75 | 0.0683 | ±0.0014 |
| 17.5 | 4.23 | 0.0767 | ±0.0025 |
| 20.0 | 4.83 | 0.0468 | ±0.0043 |
| 25.4 | 6.14 | 0.0851 | ±0.0015 |
| 30.8 | 7.45 | 0.0494 | ±0.0014 |
| 35.7 | 8.64 | 0.0511 | ±0.0008 |
| 37.7 | 9.12 | 0.0488 | ±0.0014 |

### Limits

As a test, six supercells were drawn from the harmonic phonons' own distribution of displacements, with zero-point motion. This is the rms force that the harmonic constants miss in them, as a share of the whole, at the first of 100, 300 and 600 K where it passes 40%. A large share need not shift an element's mean frequency much.

| T (K) | All atoms of S7 | Mg | Br | Rb | Au |
| --- | --- | --- | --- | --- | --- |
| 600 | 45% | 48% | 45% | 56% | 39% |

The bars cover the sampling alone. Incoherent scattering, absorption, scattering by several phonons and the modes' widths are left out, as is which Q and E an instrument can reach. In S7 45% of the rms force at 600 K isn't harmonic, so its values at that temperature and above are rough. No separate long-range electric term is added to the phonons, so the splitting of longitudinal from transverse optical modes is missing at Γ and rough near it.

## Powder patterns and thermal motion of polymorph S7

DFT here is VASP in r²SCAN+rVV10.

The phonons here are calculated in the learned interatomic potential that was used for the structure search.

A powder pattern is how a laboratory would recognise the phase. The lines' places follow from the cell by Bragg's law, λ = 2d sin θ, and their strengths from the structure factor F = Σ f·exp(−2π² g·U·g)·exp(2πi g·r), summed over the atoms. Here g is the reciprocal vector of length 1/d, r an atom's place, U its tensor of mean square displacements, and f its scattering strength. For X-rays f starts at the atomic number and falls with sin θ/λ, and for neutrons it's a fixed length, which doesn't grow with the atomic number. Both come from standard tables for neutral, natural atoms. The wavelength is set to λ = 1.5406 Å (copper Kα₁) throughout.

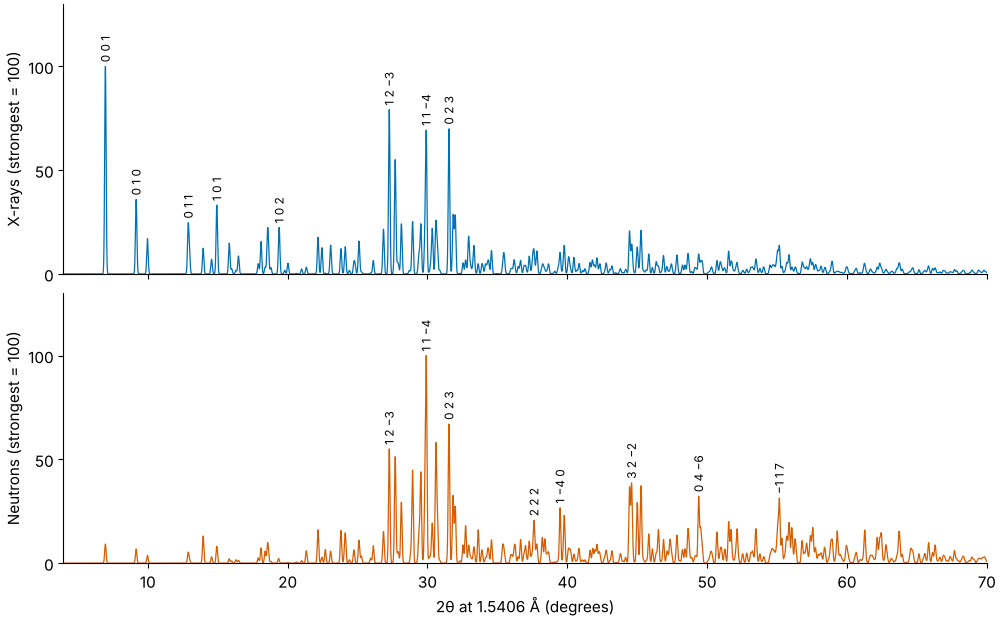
The calculated powder pattern of S7, for X-rays (top) and neutrons (bottom). Lines are given a full width of 0.12°, and some strong peaks are labelled, in the conventional cell of S7, by the reflection that adds the most at their top.

### Polymorph S7

DFT's static cell, in P1, has a = 6.756, b = 9.849 and c = 13.019 Å, with α = 104.6°, β = 92.1° and γ = 90.2°. The thermal strain comes from the learned potential's phonons in twelve strained cells. To first order it is the elastic compliance times Σ E·γ/V, where E is a mode's energy with its zero-point part, γ its Grüneisen tensor and V the volume. At 300 K that gives 0.94%, 1.35% and 0.90% along a, b and c. The cell then has a = 6.820, b = 9.982 and c = 13.135 Å, with α = 105.0°, β = 91.7° and γ = 90.2°, which is 3.1% larger in volume. The fractional coordinates are left as DFT's.

#### Thermal motion

An atom of mass m has U = Σ E·e·e*/(m·ω²), averaged over the mesh's wave vectors and summed over the branches, where E is a mode's energy with its zero-point part and e the atom's part of its eigenvector. These come from the learned potential's harmonic phonons, on a mesh of 12×8×6. A finite mesh misses a little of the longest waves' motion. At 300 K the distinct sites have the following, in Å², with B = 8π²U for the mean.

| Element and Wyckoff letter | x | y | z | Least U | Middle | Greatest | Mean U | B |
| --- | --- | --- | --- | --- | --- | --- | --- | --- |
| Mg a | 0.7004 | 0.2934 | 0.9350 | 0.0182 | 0.0212 | 0.0237 | 0.0210 | 1.66 |
| Mg a | 0.2158 | 0.6811 | 0.0379 | 0.0168 | 0.0198 | 0.0216 | 0.0194 | 1.53 |
| Mg a | 0.1888 | 0.1841 | 0.0419 | 0.0172 | 0.0210 | 0.0250 | 0.0211 | 1.66 |
| Mg a | 0.6874 | 0.7959 | 0.9495 | 0.0175 | 0.0192 | 0.0219 | 0.0195 | 1.54 |
| Br a | 0.5694 | 0.2791 | 0.7487 | 0.0185 | 0.0322 | 0.0349 | 0.0285 | 2.25 |
| Br a | 0.1037 | 0.6655 | 0.2322 | 0.0170 | 0.0240 | 0.0385 | 0.0265 | 2.09 |
| Br a | 0.3317 | 0.1874 | 0.2369 | 0.0180 | 0.0280 | 0.0480 | 0.0313 | 2.47 |
| Br a | 0.8228 | 0.8095 | 0.7634 | 0.0172 | 0.0246 | 0.0364 | 0.0260 | 2.06 |
| Br a | 0.7177 | 0.3830 | 0.4845 | 0.0222 | 0.0413 | 0.0690 | 0.0442 | 3.49 |
| Br a | 0.2456 | 0.5997 | 0.5259 | 0.0267 | 0.0348 | 0.0431 | 0.0349 | 2.75 |
| Br a | 0.6733 | 0.8842 | 0.4729 | 0.0283 | 0.0350 | 0.0560 | 0.0398 | 3.14 |
| Br a | 0.2267 | 0.1061 | 0.4956 | 0.0232 | 0.0330 | 0.0744 | 0.0435 | 3.44 |
| Br a | 0.8796 | 0.5567 | 0.9464 | 0.0141 | 0.0169 | 0.0297 | 0.0202 | 1.59 |
| Br a | 0.3815 | 0.4226 | 0.0356 | 0.0140 | 0.0175 | 0.0292 | 0.0202 | 1.60 |
| Br a | 0.0222 | 0.9227 | 0.0493 | 0.0144 | 0.0169 | 0.0262 | 0.0192 | 1.51 |
| Br a | 0.5183 | 0.0572 | 0.9595 | 0.0136 | 0.0174 | 0.0256 | 0.0188 | 1.49 |
| Br a | 0.8742 | 0.3104 | 0.1271 | 0.0167 | 0.0208 | 0.0254 | 0.0210 | 1.65 |
| Br a | 0.3607 | 0.6772 | 0.8544 | 0.0171 | 0.0197 | 0.0286 | 0.0218 | 1.72 |
| Br a | 0.0240 | 0.1589 | 0.8576 | 0.0181 | 0.0203 | 0.0250 | 0.0211 | 1.67 |
| Br a | 0.5392 | 0.8087 | 0.1339 | 0.0163 | 0.0181 | 0.0268 | 0.0204 | 1.61 |
| Rb a | 0.0908 | 0.3823 | 0.7021 | 0.0252 | 0.0334 | 0.0488 | 0.0358 | 2.83 |
| Rb a | 0.6130 | 0.5704 | 0.2839 | 0.0299 | 0.0321 | 0.0343 | 0.0321 | 2.53 |
| Rb a | 0.8141 | 0.0854 | 0.2970 | 0.0275 | 0.0323 | 0.0456 | 0.0351 | 2.77 |
| Rb a | 0.3658 | 0.9440 | 0.6952 | 0.0253 | 0.0310 | 0.0513 | 0.0359 | 2.83 |
| Au a | 0.1822 | 0.8822 | 0.3668 | 0.0213 | 0.0250 | 0.0292 | 0.0251 | 1.98 |
| Au a | 0.9592 | 0.7438 | 0.4971 | 0.0201 | 0.0310 | 0.0370 | 0.0294 | 2.32 |
| Au a | 0.7445 | 0.5974 | 0.6251 | 0.0218 | 0.0247 | 0.0276 | 0.0247 | 1.95 |
| Au a | 0.2535 | 0.3902 | 0.3783 | 0.0254 | 0.0298 | 0.0388 | 0.0313 | 2.47 |

| T (K) | Mean U of Mg | Mean U of Br | Mean U of Rb | Mean U of Au |
| --- | --- | --- | --- | --- |
| 0 | 0.0041 | 0.0029 | 0.0035 | 0.0019 |
| 100 | 0.0080 | 0.0095 | 0.0120 | 0.0094 |
| 200 | 0.0139 | 0.0184 | 0.0233 | 0.0185 |
| 300 | 0.0203 | 0.0273 | 0.0347 | 0.0276 |
| 400 | 0.0267 | 0.0364 | 0.0462 | 0.0368 |
| 600 | 0.0397 | 0.0544 | 0.0692 | 0.0552 |
| 900 | 0.0594 | 0.0816 | 0.1038 | 0.0827 |

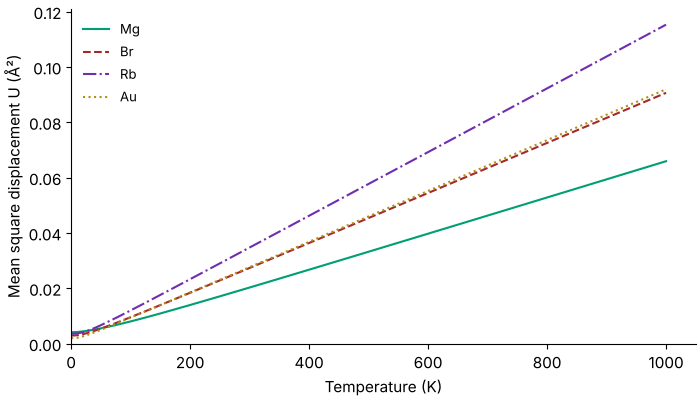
The harmonic mean square displacement along one direction in S7, averaged over directions and over each element's atoms. What remains at 0 K is zero-point motion.

#### The strongest X-ray line, worked through

For 0 0 1, d = 12.6806 Å, so 2θ = 6.97° and sin θ/λ = 0.0394 per Å. Each element's sum is over its atoms in the calculated cell of 28, and holds their phases and thermal factors.

| Element | f (electrons) | Sum, real part | Imaginary part |
| --- | --- | --- | --- |
| Mg | 11.68 | 3.796 | −0.212 |
| Br | 34.55 | 2.739 | −0.040 |
| Rb | 36.33 | −1.132 | 0.037 |
| Au | 78.32 | −3.089 | 0.743 |

Adding f times each sum gives |F| = 154.4 electrons. The line's strength is |F|² times the number of equivalent reflections, 2, times the Lorentz and polarisation factor (1 + cos²2θ)/(sin²θ·cos θ) = 539.0. Neutrons have the same form without the factor 1 + cos²2θ.

#### Lines

From 2θ = 3.1° to 70°, 445 distinct reflections reach 1% of the strongest for X-rays or for neutrons. These are the 150 strongest. Reflections that overlap are listed apart.

| h k l | d (Å) | 2θ (°) | Equivalents | X-ray F (electrons) | X-ray strength (strongest = 100) | Neutron F (fm) | Neutron strength (strongest = 100) |
| --- | --- | --- | --- | --- | --- | --- | --- |
| 0 0 1 | 12.6806 | 6.97 | 2 | 154.4 | 100.0 | 8.7 | 13.9 |
| 0 1 0 | 9.6409 | 9.17 | 2 | 121.9 | 35.9 | 9.9 | 10.4 |
| 0 1 −1 | 8.8613 | 9.97 | 2 | 91.3 | 17.0 | 8.0 | 5.8 |
| 0 1 1 | 6.8648 | 12.89 | 2 | 136.3 | 22.5 | 11.8 | 7.6 |
| 1 0 0 | 6.8166 | 12.98 | 2 | 88.0 | 9.3 | 6.4 | 2.2 |
| 0 0 2 | 6.3403 | 13.96 | 2 | 109.7 | 12.4 | 20.7 | 19.9 |
| 1 0 1 | 5.9279 | 14.93 | 2 | 192.2 | 33.2 | 17.4 | 12.4 |
| 1 −1 0 | 5.5960 | 15.82 | 2 | 136.4 | 14.8 | 9.4 | 3.2 |
| 1 −1 1 | 5.3739 | 16.48 | 2 | 108.7 | 8.7 | 7.8 | 2.1 |
| −1 1 1 | 4.8984 | 18.10 | 2 | 160.4 | 15.6 | 20.0 | 11.1 |
| 0 2 0 | 4.8205 | 18.39 | 2 | 73.7 | 3.2 | 18.0 | 8.7 |
| 1 1 1 | 4.7779 | 18.56 | 2 | 167.8 | 16.2 | 20.8 | 11.4 |
| 0 1 2 | 4.7608 | 18.62 | 2 | 140.0 | 11.2 | 16.1 | 6.9 |
| 1 0 2 | 4.5724 | 19.40 | 2 | 197.0 | 20.4 | 4.2 | 0.4 |
| 0 2 1 | 4.1617 | 21.33 | 2 | 87.0 | 3.3 | 21.2 | 9.1 |
| 1 −2 1 | 4.0060 | 22.17 | 2 | 195.9 | 15.3 | 33.4 | 20.9 |
| 1 −2 0 | 3.9571 | 22.45 | 2 | 147.3 | 8.4 | 7.0 | 0.9 |
| 1 2 0 | 3.9148 | 22.70 | 2 | 28.9 | 0.3 | 23.5 | 9.9 |
| 1 1 2 | 3.8512 | 23.08 | 2 | 194.4 | 13.9 | 22.5 | 8.8 |
| 1 2 −2 | 3.7340 | 23.81 | 2 | 188.5 | 12.2 | 38.3 | 23.9 |
| 0 2 −3 | 3.6873 | 24.12 | 2 | 172.9 | 10.0 | 32.2 | 16.5 |
| 1 −1 3 | 3.5961 | 24.74 | 2 | 126.6 | 5.1 | 25.2 | 9.7 |
| 1 0 3 | 3.5434 | 25.11 | 2 | 184.7 | 10.5 | 27.6 | 11.2 |
| 2 0 0 | 3.4083 | 26.12 | 2 | 151.3 | 6.5 | 30.5 | 12.7 |
| 2 0 −1 | 3.3174 | 26.85 | 2 | 283.8 | 21.5 | 42.1 | 23.0 |
| 1 2 −3 | 3.2684 | 27.26 | 2 | 510.5 | 67.2 | 75.0 | 70.9 |
| 2 0 1 | 3.2662 | 27.28 | 2 | 220.8 | 12.6 | 32.6 | 13.4 |
| 1 −2 3 | 3.2186 | 27.69 | 2 | 454.4 | 51.5 | 78.1 | 74.5 |
| 2 1 −1 | 3.1931 | 27.92 | 2 | 122.9 | 3.7 | 23.6 | 6.7 |
| 0 0 4 | 3.1701 | 28.13 | 2 | 73.3 | 1.3 | 36.7 | 16.0 |
| 2 −1 1 | 3.1692 | 28.13 | 2 | 307.8 | 22.9 | 49.2 | 28.7 |
| −1 2 2 | 3.0968 | 28.81 | 2 | 68.7 | 1.1 | 25.2 | 7.2 |
| −2 1 1 | 3.0835 | 28.93 | 2 | 332.9 | 25.2 | 77.6 | 67.8 |
| 1 2 2 | 3.0355 | 29.40 | 2 | 174.6 | 6.7 | 35.4 | 13.7 |
| 0 2 −4 | 3.0345 | 29.41 | 2 | 89.2 | 1.7 | 24.8 | 6.7 |
| 2 1 1 | 3.0229 | 29.53 | 2 | 330.2 | 23.7 | 77.8 | 65.5 |
| 1 −3 1 | 2.9945 | 29.81 | 2 | 271.3 | 15.7 | 61.9 | 40.8 |
| 1 3 −1 | 2.9859 | 29.90 | 2 | 345.5 | 25.3 | 74.9 | 59.3 |
| 1 1 −4 | 2.9842 | 29.92 | 2 | 447.9 | 42.5 | 91.1 | 87.7 |
| 2 −1 2 | 2.9436 | 30.34 | 2 | 314.4 | 20.3 | 51.9 | 27.7 |
| 1 −1 4 | 2.9193 | 30.60 | 2 | 263.8 | 14.0 | 64.6 | 42.2 |
| 1 3 −2 | 2.9188 | 30.60 | 2 | 217.9 | 9.6 | 64.2 | 41.7 |
| 1 −3 2 | 2.9091 | 30.71 | 2 | 231.4 | 10.7 | 51.8 | 27.0 |
| 0 2 3 | 2.8345 | 31.54 | 2 | 608.3 | 69.9 | 102.2 | 100.0 |
| −2 1 2 | 2.8100 | 31.82 | 2 | 239.5 | 10.6 | 58.6 | 32.3 |
| 2 2 −1 | 2.8082 | 31.84 | 2 | 205.8 | 7.8 | 29.8 | 8.4 |
| 2 −2 1 | 2.8072 | 31.85 | 2 | 236.5 | 10.3 | 32.7 | 10.0 |
| 1 2 −4 | 2.7957 | 31.99 | 2 | 364.8 | 24.4 | 65.6 | 40.2 |
| 1 −2 4 | 2.7493 | 32.54 | 2 | 174.0 | 5.3 | 38.4 | 13.3 |
| 2 1 2 | 2.7342 | 32.73 | 2 | 196.1 | 6.7 | 55.4 | 27.4 |
| 2 2 −2 | 2.7162 | 32.95 | 2 | 284.8 | 13.9 | 33.8 | 10.1 |
| 2 −2 2 | 2.6870 | 33.32 | 2 | 276.9 | 12.9 | 35.8 | 11.1 |
| −2 2 1 | 2.6631 | 33.63 | 2 | 173.1 | 4.9 | 53.6 | 24.4 |
| −1 2 3 | 2.6432 | 33.89 | 2 | 146.7 | 3.5 | 32.3 | 8.8 |
| 0 3 2 | 2.6068 | 34.37 | 2 | 183.6 | 5.3 | 28.1 | 6.4 |
| 1 2 3 | 2.5921 | 34.58 | 2 | 269.4 | 11.2 | 45.9 | 17.0 |
| 0 0 5 | 2.5361 | 35.36 | 2 | 110.8 | 1.8 | 34.4 | 9.2 |
| 0 2 −5 | 2.5312 | 35.44 | 2 | 225.4 | 7.5 | 32.6 | 8.2 |
| 2 −2 3 | 2.4803 | 36.19 | 2 | 204.2 | 5.8 | 31.9 | 7.5 |
| 1 1 −5 | 2.4746 | 36.27 | 2 | 85.2 | 1.0 | 36.7 | 10.0 |
| −2 2 2 | 2.4492 | 36.66 | 2 | 204.2 | 5.7 | 48.6 | 17.1 |
| 1 −1 5 | 2.4269 | 37.01 | 2 | 168.0 | 3.8 | 41.4 | 12.2 |
| 0 4 0 | 2.4102 | 37.28 | 2 | 255.5 | 8.6 | 47.6 | 15.9 |
| 2 1 −4 | 2.3950 | 37.52 | 2 | 222.0 | 6.4 | 31.9 | 7.1 |
| 2 2 2 | 2.3889 | 37.62 | 2 | 271.3 | 9.5 | 64.8 | 29.0 |
| 2 3 −1 | 2.3766 | 37.82 | 2 | 208.9 | 5.6 | 33.0 | 7.4 |
| 1 0 5 | 2.3532 | 38.21 | 2 | 106.7 | 1.4 | 41.2 | 11.4 |
| 1 −4 1 | 2.3425 | 38.40 | 2 | 107.6 | 1.4 | 51.0 | 17.3 |
| 1 −4 0 | 2.2805 | 39.48 | 2 | 295.5 | 10.1 | 80.0 | 40.5 |
| 1 4 0 | 2.2643 | 39.78 | 2 | 287.2 | 9.4 | 65.9 | 27.2 |
| 0 4 1 | 2.2626 | 39.81 | 2 | 180.2 | 3.7 | 35.9 | 8.0 |
| 3 0 −1 | 2.2487 | 40.06 | 2 | 205.4 | 4.7 | 35.1 | 7.6 |
| 1 2 4 | 2.2274 | 40.47 | 2 | 260.0 | 7.4 | 30.1 | 5.5 |
| 1 −3 5 | 2.1681 | 41.62 | 2 | 218.6 | 4.9 | 37.5 | 8.1 |
| −1 4 1 | 2.1579 | 41.83 | 2 | 170.2 | 2.9 | 39.4 | 8.9 |
| 2 2 3 | 2.1505 | 41.98 | 2 | 84.4 | 0.7 | 39.1 | 8.7 |
| 3 1 −2 | 2.1439 | 42.12 | 2 | 273.2 | 7.5 | 48.2 | 13.1 |
| 3 −1 2 | 2.1124 | 42.77 | 2 | 188.7 | 3.4 | 35.2 | 6.8 |
| −2 3 2 | 2.0929 | 43.19 | 2 | 194.9 | 3.6 | 39.4 | 8.4 |
| 0 2 5 | 2.0373 | 44.43 | 2 | 130.0 | 1.5 | 36.1 | 6.7 |
| 1 0 −6 | 2.0366 | 44.45 | 2 | 446.3 | 17.7 | 95.6 | 46.9 |
| 3 2 −2 | 2.0311 | 44.58 | 2 | 236.3 | 4.9 | 77.2 | 30.4 |
| 0 4 −5 | 2.0296 | 44.61 | 2 | 282.0 | 7.0 | 70.7 | 25.5 |
| 3 0 −3 | 2.0278 | 44.65 | 2 | 221.1 | 4.3 | 42.2 | 9.1 |
| 3 −2 2 | 2.0127 | 45.00 | 2 | 364.2 | 11.4 | 91.8 | 42.4 |
| −1 4 2 | 2.0014 | 45.27 | 2 | 312.1 | 8.3 | 45.4 | 10.3 |
| 1 0 6 | 2.0012 | 45.28 | 2 | 360.6 | 11.1 | 91.6 | 41.8 |
| −2 2 4 | 1.9786 | 45.82 | 2 | 150.4 | 1.9 | 47.7 | 11.1 |
| 2 −4 0 | 1.9785 | 45.83 | 2 | 259.1 | 5.6 | 41.4 | 8.3 |
| −1 2 5 | 1.9681 | 46.08 | 2 | 195.2 | 3.1 | 46.5 | 10.4 |
| 3 2 −3 | 1.9504 | 46.52 | 2 | 192.9 | 3.0 | 69.3 | 22.8 |
| 1 2 5 | 1.9362 | 46.89 | 2 | 267.9 | 5.6 | 54.7 | 14.0 |
| 3 −2 3 | 1.9188 | 47.34 | 2 | 120.1 | 1.1 | 57.5 | 15.2 |
| −2 4 1 | 1.8993 | 47.85 | 2 | 310.7 | 7.2 | 58.5 | 15.5 |
| 2 1 5 | 1.8851 | 48.24 | 2 | 238.0 | 4.2 | 46.7 | 9.7 |
| 2 3 3 | 1.8783 | 48.42 | 2 | 187.2 | 2.6 | 43.2 | 8.3 |
| 2 4 1 | 1.8711 | 48.62 | 2 | 309.4 | 6.9 | 63.2 | 17.6 |
| 1 1 6 | 1.8690 | 48.68 | 2 | 209.9 | 3.2 | 50.1 | 11.1 |
| 0 4 −6 | 1.8436 | 49.39 | 2 | 357.7 | 8.9 | 104.9 | 47.2 |
| 3 2 −4 | 1.8388 | 49.53 | 2 | 278.7 | 5.4 | 73.8 | 23.2 |
| −1 4 3 | 1.8349 | 49.64 | 2 | 283.3 | 5.5 | 51.9 | 11.5 |
| 3 −2 4 | 1.7995 | 50.69 | 2 | 294.9 | 5.7 | 69.2 | 19.7 |
| 1 4 −6 | 1.7880 | 51.04 | 2 | 199.0 | 2.6 | 43.8 | 7.8 |
| −1 5 1 | 1.7804 | 51.27 | 2 | 174.3 | 1.9 | 48.6 | 9.5 |
| −2 2 5 | 1.7720 | 51.53 | 2 | 226.0 | 3.2 | 51.0 | 10.4 |
| 1 −4 6 | 1.7715 | 51.55 | 2 | 318.5 | 6.4 | 63.7 | 16.2 |
| 1 5 1 | 1.7667 | 51.70 | 2 | 252.4 | 4.0 | 75.2 | 22.5 |
| −2 3 4 | 1.7527 | 52.14 | 2 | 285.4 | 5.0 | 77.7 | 23.6 |
| 3 0 −5 | 1.7190 | 53.24 | 2 | 206.9 | 2.5 | 43.1 | 7.0 |
| 2 3 4 | 1.7121 | 53.48 | 2 | 277.7 | 4.5 | 72.3 | 19.7 |
| −1 5 2 | 1.6793 | 54.61 | 2 | 182.3 | 1.8 | 43.5 | 6.9 |
| 4 1 −1 | 1.6770 | 54.69 | 2 | 239.1 | 3.2 | 43.7 | 6.9 |
| −3 2 4 | 1.6679 | 55.01 | 2 | 272.7 | 4.1 | 46.3 | 7.7 |
| 3 0 5 | 1.6668 | 55.05 | 2 | 355.8 | 6.9 | 70.0 | 17.6 |
| 1 5 2 | 1.6645 | 55.14 | 2 | 144.4 | 1.1 | 43.4 | 6.8 |
| 0 6 −2 | 1.6637 | 55.16 | 2 | 302.5 | 5.0 | 51.6 | 9.5 |
| −1 1 7 | 1.6636 | 55.17 | 2 | 341.5 | 6.3 | 80.3 | 23.1 |
| 4 0 −2 | 1.6587 | 55.34 | 2 | 259.2 | 3.6 | 70.7 | 17.8 |
| 2 5 −4 | 1.6497 | 55.67 | 2 | 162.1 | 1.4 | 47.3 | 7.9 |
| 0 6 −1 | 1.6483 | 55.72 | 2 | 261.4 | 3.6 | 52.9 | 9.8 |
| −3 1 5 | 1.6455 | 55.83 | 2 | 238.0 | 3.0 | 46.4 | 7.6 |
| 4 1 1 | 1.6444 | 55.87 | 2 | 264.1 | 3.7 | 58.0 | 11.8 |
| 3 4 0 | 1.6440 | 55.88 | 2 | 252.3 | 3.4 | 59.5 | 12.4 |
| 2 −5 4 | 1.6396 | 56.04 | 2 | 148.3 | 1.2 | 58.0 | 11.8 |
| 1 1 7 | 1.6394 | 56.05 | 2 | 174.1 | 1.6 | 52.4 | 9.6 |
| 4 0 2 | 1.6331 | 56.29 | 2 | 203.3 | 2.1 | 63.3 | 13.9 |
| −4 1 2 | 1.6194 | 56.81 | 2 | 254.3 | 3.3 | 50.3 | 8.6 |
| 4 −2 1 | 1.6112 | 57.12 | 2 | 190.3 | 1.8 | 49.0 | 8.1 |
| 1 −6 3 | 1.6043 | 57.39 | 2 | 313.0 | 4.9 | 62.1 | 13.0 |
| 3 −3 5 | 1.6013 | 57.51 | 2 | 211.8 | 2.2 | 50.5 | 8.6 |
| 2 3 −7 | 1.6001 | 57.56 | 2 | 233.3 | 2.7 | 62.1 | 12.9 |
| 2 5 −5 | 1.5796 | 58.37 | 2 | 137.3 | 0.9 | 44.7 | 6.6 |
| 2 −3 7 | 1.5684 | 58.83 | 2 | 105.9 | 0.5 | 53.5 | 9.3 |
| 2 −5 5 | 1.5652 | 58.96 | 2 | 276.7 | 3.6 | 59.4 | 11.4 |
| 0 4 5 | 1.5571 | 59.30 | 2 | 152.6 | 1.1 | 83.6 | 22.4 |
| −4 2 2 | 1.5417 | 59.95 | 2 | 200.1 | 1.8 | 47.9 | 7.2 |
| −3 2 5 | 1.5398 | 60.04 | 2 | 225.2 | 2.3 | 46.2 | 6.7 |
| 3 4 −5 | 1.5252 | 60.67 | 2 | 230.5 | 2.3 | 46.2 | 6.6 |
| 4 2 2 | 1.5115 | 61.28 | 2 | 266.3 | 3.0 | 70.4 | 15.1 |
| 2 2 −8 | 1.4921 | 62.16 | 2 | 255.3 | 2.7 | 72.5 | 15.6 |
| 2 −6 1 | 1.4883 | 62.34 | 2 | 230.9 | 2.2 | 63.2 | 11.9 |
| 2 6 −3 | 1.4860 | 62.45 | 2 | 185.6 | 1.4 | 70.6 | 14.8 |
| −4 2 3 | 1.4786 | 62.80 | 2 | 66.7 | 0.2 | 49.4 | 7.2 |
| 2 −2 8 | 1.4597 | 63.70 | 2 | 209.3 | 1.7 | 59.4 | 10.1 |
| 2 6 −4 | 1.4594 | 63.72 | 2 | 187.4 | 1.4 | 47.8 | 6.6 |
| 0 2 −9 | 1.4580 | 63.78 | 2 | 269.3 | 2.8 | 60.1 | 10.4 |
| −3 5 1 | 1.4393 | 64.71 | 2 | 227.1 | 2.0 | 48.3 | 6.5 |
| 0 4 6 | 1.4173 | 65.85 | 2 | 252.6 | 2.3 | 69.3 | 13.2 |
| 4 3 2 | 1.4122 | 66.11 | 2 | 244.8 | 2.2 | 50.1 | 6.9 |
| 0 0 9 | 1.4090 | 66.28 | 2 | 220.3 | 1.8 | 54.8 | 8.2 |

### Limits

As a test, six supercells were drawn from the harmonic phonons' own distribution of displacements, with zero-point motion. This is the rms force that the harmonic constants miss in them, as a share of the whole, at the first of 100, 300 and 600 K where it passes 40%. A large share need not shift an element's mean frequency much.

| T (K) | All atoms of S7 | Mg | Br | Rb | Au |
| --- | --- | --- | --- | --- | --- |
| 600 | 45% | 48% | 45% | 56% | 39% |

Texture, absorption, anomalous scattering and diffuse scattering are left out. In S7 45% of the rms force at 600 K isn't harmonic, so its values at that temperature and above are rough. No separate long-range electric term is added to the phonons, so the splitting of longitudinal from transverse optical modes is missing at Γ and rough near it.

## Local structure and the atoms' vibrations of polymorph S7

The phonons here are calculated in the learned interatomic potential that was used for the structure search.

Total scattering and X-ray absorption fine structure see distances between atoms, blurred by vibration. Neighbours tend to move together, so the blur is less than their separate motions would give. For two atoms joined by the unit vector d, the mean square relative displacement is σ² = d·U₁·d + d·U₂·d − 2⟨(d·u₁)(d·u₂)⟩, where U is an atom's own mean square displacement and the last term is summed over all the phonons with their phases.

### Polymorph S7

The phonons are the learned potential's, from a supercell of 196 atoms and a mesh of 12×8×6 wave vectors. Distances are those of its static structure, with no thermal expansion.

#### Near contacts

Each row is a set of contacts that symmetry makes equal, in the first shell of its two elements. Two elements are listed if their shortest distance is within 1.25 times the larger of their nearest-neighbour distances. A shell ends at the widest gap in their distances that begins within 1.35 times the shortest. σ² is in Å². The last column is the share of the two atoms' separate motion at 300 K that their moving together removes.

| Pair | Length (Å) | In the primitive cell | σ² at 20 K | σ² at 100 K | σ² at 200 K | σ² at 300 K | σ² at 450 K | σ² at 600 K | Correlation |
| --- | --- | --- | --- | --- | --- | --- | --- | --- | --- |
| Mg–Br | 2.511 | 1 | 0.0033 | 0.0036 | 0.0047 | 0.0063 | 0.0088 | 0.0115 | 84% |
| Mg–Br | 2.553 | 1 | 0.0035 | 0.0039 | 0.0054 | 0.0072 | 0.0103 | 0.0134 | 82% |
| Mg–Br | 2.593 | 1 | 0.0039 | 0.0045 | 0.0064 | 0.0087 | 0.0125 | 0.0163 | 78% |
| Mg–Br | 2.597 | 1 | 0.0039 | 0.0044 | 0.0063 | 0.0086 | 0.0123 | 0.0161 | 76% |
| Mg–Br | 2.597 | 1 | 0.0038 | 0.0044 | 0.0062 | 0.0085 | 0.0121 | 0.0159 | 77% |
| Mg–Br | 2.606 | 1 | 0.0040 | 0.0046 | 0.0066 | 0.0090 | 0.0129 | 0.0170 | 75% |
| Mg–Br | 2.621 | 1 | 0.0041 | 0.0047 | 0.0068 | 0.0094 | 0.0136 | 0.0178 | 73% |
| Mg–Br | 2.636 | 1 | 0.0040 | 0.0048 | 0.0071 | 0.0098 | 0.0141 | 0.0185 | 73% |
| Mg–Br | 2.652 | 1 | 0.0045 | 0.0053 | 0.0080 | 0.0111 | 0.0161 | 0.0211 | 71% |
| Mg–Br | 2.660 | 1 | 0.0043 | 0.0053 | 0.0080 | 0.0111 | 0.0160 | 0.0211 | 67% |
| Mg–Br | 2.665 | 1 | 0.0041 | 0.0053 | 0.0080 | 0.0111 | 0.0161 | 0.0212 | 71% |
| Mg–Br | 2.667 | 1 | 0.0044 | 0.0054 | 0.0082 | 0.0115 | 0.0167 | 0.0220 | 66% |
| Mg–Br | 2.671 | 1 | 0.0043 | 0.0056 | 0.0086 | 0.0121 | 0.0175 | 0.0231 | 70% |
| Mg–Br | 2.676 | 1 | 0.0049 | 0.0059 | 0.0091 | 0.0127 | 0.0185 | 0.0244 | 66% |
| Mg–Br | 2.684 | 1 | 0.0050 | 0.0061 | 0.0095 | 0.0133 | 0.0194 | 0.0256 | 64% |
| Mg–Br | 2.694 | 1 | 0.0045 | 0.0058 | 0.0089 | 0.0126 | 0.0183 | 0.0241 | 66% |
| Mg–Br | 2.697 | 1 | 0.0054 | 0.0068 | 0.0107 | 0.0151 | 0.0221 | 0.0292 | 63% |
| Mg–Br | 2.703 | 1 | 0.0047 | 0.0062 | 0.0096 | 0.0136 | 0.0198 | 0.0261 | 61% |
| Mg–Br | 2.705 | 1 | 0.0047 | 0.0060 | 0.0093 | 0.0131 | 0.0191 | 0.0251 | 64% |
| Mg–Br | 2.718 | 1 | 0.0054 | 0.0069 | 0.0109 | 0.0155 | 0.0226 | 0.0299 | 61% |
| Mg–Br | 2.776 | 1 | 0.0058 | 0.0081 | 0.0133 | 0.0190 | 0.0280 | 0.0370 | 47% |
| Mg–Br | 2.790 | 1 | 0.0059 | 0.0084 | 0.0140 | 0.0201 | 0.0296 | 0.0392 | 43% |
| Mg–Br | 2.825 | 1 | 0.0064 | 0.0094 | 0.0158 | 0.0228 | 0.0336 | 0.0445 | 40% |
| Mg–Br | 2.828 | 1 | 0.0066 | 0.0101 | 0.0172 | 0.0250 | 0.0369 | 0.0489 | 38% |
| Rb–Br | 3.354 | 1 | 0.0043 | 0.0081 | 0.0148 | 0.0218 | 0.0324 | 0.0430 | 56% |
| Rb–Br | 3.357 | 1 | 0.0043 | 0.0087 | 0.0161 | 0.0237 | 0.0353 | 0.0470 | 57% |
| Rb–Br | 3.365 | 1 | 0.0043 | 0.0078 | 0.0143 | 0.0210 | 0.0312 | 0.0415 | 61% |
| Rb–Br | 3.403 | 1 | 0.0048 | 0.0093 | 0.0171 | 0.0253 | 0.0376 | 0.0500 | 69% |
| Rb–Br | 3.412 | 1 | 0.0052 | 0.0104 | 0.0194 | 0.0287 | 0.0428 | 0.0569 | 59% |
| Rb–Br | 3.415 | 1 | 0.0046 | 0.0088 | 0.0162 | 0.0240 | 0.0357 | 0.0474 | 54% |
| Rb–Br | 3.434 | 1 | 0.0047 | 0.0090 | 0.0166 | 0.0245 | 0.0364 | 0.0484 | 52% |
| Rb–Br | 3.440 | 1 | 0.0052 | 0.0109 | 0.0204 | 0.0301 | 0.0450 | 0.0598 | 53% |
| Rb–Br | 3.440 | 1 | 0.0050 | 0.0111 | 0.0209 | 0.0310 | 0.0462 | 0.0615 | 49% |
| Rb–Br | 3.453 | 1 | 0.0052 | 0.0106 | 0.0198 | 0.0293 | 0.0437 | 0.0581 | 54% |
| Rb–Br | 3.463 | 1 | 0.0049 | 0.0102 | 0.0190 | 0.0281 | 0.0419 | 0.0557 | 44% |
| Rb–Br | 3.471 | 1 | 0.0050 | 0.0102 | 0.0189 | 0.0280 | 0.0417 | 0.0555 | 52% |
| Rb–Br | 3.505 | 1 | 0.0056 | 0.0119 | 0.0224 | 0.0332 | 0.0495 | 0.0658 | 54% |
| Rb–Br | 3.511 | 1 | 0.0052 | 0.0114 | 0.0213 | 0.0316 | 0.0471 | 0.0627 | 48% |
| Rb–Br | 3.524 | 1 | 0.0057 | 0.0125 | 0.0235 | 0.0349 | 0.0521 | 0.0693 | 51% |
| Rb–Br | 3.524 | 1 | 0.0058 | 0.0134 | 0.0255 | 0.0378 | 0.0564 | 0.0751 | 45% |
| Rb–Br | 3.527 | 1 | 0.0059 | 0.0140 | 0.0265 | 0.0394 | 0.0589 | 0.0784 | 36% |
| Rb–Br | 3.532 | 1 | 0.0055 | 0.0123 | 0.0232 | 0.0344 | 0.0513 | 0.0683 | 37% |
| Rb–Br | 3.533 | 1 | 0.0056 | 0.0123 | 0.0233 | 0.0345 | 0.0515 | 0.0685 | 43% |
| Rb–Br | 3.549 | 1 | 0.0056 | 0.0124 | 0.0234 | 0.0347 | 0.0518 | 0.0690 | 44% |
| Rb–Br | 3.552 | 1 | 0.0056 | 0.0122 | 0.0230 | 0.0341 | 0.0508 | 0.0677 | 44% |
| Rb–Br | 3.559 | 1 | 0.0055 | 0.0123 | 0.0231 | 0.0343 | 0.0511 | 0.0680 | 40% |
| Rb–Br | 3.610 | 1 | 0.0069 | 0.0174 | 0.0333 | 0.0496 | 0.0742 | 0.0987 | 37% |
| Rb–Br | 3.612 | 1 | 0.0052 | 0.0124 | 0.0235 | 0.0348 | 0.0519 | 0.0691 | 40% |
| Rb–Br | 3.651 | 1 | 0.0066 | 0.0160 | 0.0305 | 0.0454 | 0.0678 | 0.0903 | 33% |
| Rb–Br | 3.678 | 1 | 0.0066 | 0.0167 | 0.0320 | 0.0476 | 0.0711 | 0.0947 | 37% |
| Rb–Br | 3.729 | 1 | 0.0074 | 0.0204 | 0.0395 | 0.0588 | 0.0879 | 0.1171 | 27% |
| Rb–Br | 3.758 | 1 | 0.0073 | 0.0197 | 0.0379 | 0.0565 | 0.0844 | 0.1124 | 23% |
| Rb–Br | 3.776 | 1 | 0.0083 | 0.0236 | 0.0458 | 0.0683 | 0.1021 | 0.1360 | 14% |
| Rb–Br | 3.777 | 1 | 0.0067 | 0.0170 | 0.0326 | 0.0486 | 0.0726 | 0.0966 | 20% |
| Rb–Br | 3.827 | 1 | 0.0087 | 0.0251 | 0.0487 | 0.0726 | 0.1087 | 0.1448 | 18% |
| Rb–Br | 4.091 | 1 | 0.0080 | 0.0237 | 0.0459 | 0.0685 | 0.1024 | 0.1364 | 12% |
| Rb–Br | 4.097 | 1 | 0.0074 | 0.0209 | 0.0404 | 0.0602 | 0.0901 | 0.1200 | 14% |
| Rb–Br | 4.188 | 1 | 0.0083 | 0.0244 | 0.0474 | 0.0708 | 0.1059 | 0.1410 | 8% |
| Au–Br | 2.399 | 1 | 0.0013 | 0.0014 | 0.0019 | 0.0026 | 0.0037 | 0.0048 | 95% |
| Au–Br | 2.401 | 1 | 0.0013 | 0.0014 | 0.0019 | 0.0026 | 0.0038 | 0.0049 | 94% |
| Au–Br | 2.407 | 1 | 0.0013 | 0.0015 | 0.0020 | 0.0028 | 0.0040 | 0.0052 | 95% |
| Au–Br | 2.410 | 1 | 0.0013 | 0.0014 | 0.0020 | 0.0028 | 0.0039 | 0.0052 | 94% |
| Au–Br | 2.410 | 1 | 0.0013 | 0.0015 | 0.0020 | 0.0028 | 0.0040 | 0.0052 | 96% |
| Au–Br | 2.416 | 1 | 0.0013 | 0.0015 | 0.0021 | 0.0028 | 0.0041 | 0.0053 | 94% |
| Au–Br | 2.423 | 1 | 0.0014 | 0.0016 | 0.0023 | 0.0031 | 0.0045 | 0.0058 | 94% |
| Au–Br | 2.445 | 1 | 0.0014 | 0.0017 | 0.0025 | 0.0035 | 0.0050 | 0.0066 | 95% |
| Rb–Au | 3.439 | 1 | 0.0040 | 0.0087 | 0.0164 | 0.0243 | 0.0362 | 0.0482 | 57% |
| Rb–Au | 3.450 | 1 | 0.0042 | 0.0094 | 0.0179 | 0.0265 | 0.0396 | 0.0527 | 58% |
| Rb–Au | 3.452 | 1 | 0.0040 | 0.0087 | 0.0163 | 0.0242 | 0.0362 | 0.0481 | 54% |
| Rb–Au | 3.637 | 1 | 0.0045 | 0.0112 | 0.0215 | 0.0320 | 0.0478 | 0.0636 | 51% |
| Rb–Au | 3.897 | 1 | 0.0058 | 0.0169 | 0.0329 | 0.0491 | 0.0734 | 0.0978 | 28% |
| Rb–Au | 4.172 | 1 | 0.0062 | 0.0182 | 0.0354 | 0.0529 | 0.0791 | 0.1054 | 21% |
| Rb–Au | 4.186 | 1 | 0.0052 | 0.0142 | 0.0273 | 0.0407 | 0.0609 | 0.0811 | 27% |
| Rb–Au | 4.205 | 1 | 0.0053 | 0.0147 | 0.0285 | 0.0424 | 0.0634 | 0.0845 | 24% |
| Rb–Au | 4.311 | 1 | 0.0049 | 0.0131 | 0.0253 | 0.0376 | 0.0563 | 0.0749 | 24% |
| Rb–Au | 4.412 | 1 | 0.0056 | 0.0159 | 0.0309 | 0.0461 | 0.0689 | 0.0918 | 24% |
| Rb–Au | 4.487 | 1 | 0.0054 | 0.0152 | 0.0294 | 0.0438 | 0.0655 | 0.0872 | 19% |
| Au–Au | 2.917 | 1 | 0.0022 | 0.0046 | 0.0086 | 0.0128 | 0.0191 | 0.0254 | 74% |
| Au–Au | 2.928 | 1 | 0.0023 | 0.0049 | 0.0092 | 0.0137 | 0.0204 | 0.0271 | 71% |

Where a shell is narrow, a measurement sees its thermal σ² and the static variance of its lengths added together. By kind, and split at any gap of over 0.2 Å, these are:

| Pair | Contacts in the primitive cell | Mean length (Å) | Static variance (Å²) | Thermal σ² at 20 K (Å²) | At 300 K | Range of lengths (Å) | Range of σ² at 300 K |
| --- | --- | --- | --- | --- | --- | --- | --- |
| Mg–Br | 24 | 2.672 | 0.0060 | 0.0046 | 0.0128 | 2.511 to 2.828 | 0.0063 to 0.0250 |
| Rb–Br from 3.35 Å | 31 | 3.540 | 0.0168 | 0.0057 | 0.0370 | 3.354 to 3.827 | 0.0210 to 0.0726 |
| Rb–Br from 4.09 Å | 3 | 4.125 | 0.0020 | 0.0079 | 0.0665 | 4.091 to 4.188 | 0.0602 to 0.0708 |
| Au–Br | 8 | 2.414 | 0.0002 | 0.0013 | 0.0029 | 2.399 to 2.445 | 0.0026 to 0.0035 |
| Rb–Au from 3.44 Å | 4 | 3.495 | 0.0068 | 0.0042 | 0.0268 | 3.439 to 3.637 | 0.0242 to 0.0320 |
| Rb–Au from 3.90 Å | 1 | 3.897 | 0.0000 | 0.0058 | 0.0491 | 3.897 to 3.897 | 0.0491 to 0.0491 |
| Rb–Au from 4.17 Å | 6 | 4.296 | 0.0143 | 0.0054 | 0.0439 | 4.172 to 4.487 | 0.0376 to 0.0529 |
| Au–Au | 2 | 2.922 | 0.0000 | 0.0023 | 0.0132 | 2.917 to 2.928 | 0.0128 to 0.0137 |

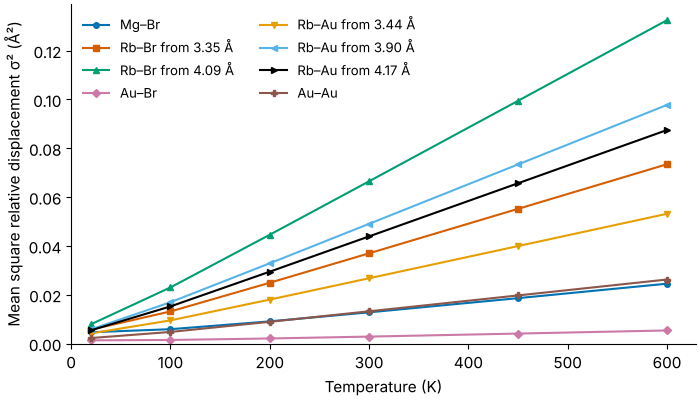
The mean σ² of each kind of near contact in S7. A stiff bond has a small value that rises slowly.

#### Pair distribution

Every pair within 13.5 Å adds a Gaussian of variance σ² at its distance. With ρᵢⱼ(r) the pairs of two elements per Å and per atom, each counted from both of its atoms, ρ the atoms per Å³ and w an element's weight, G(r) = Σ wᵢ·wⱼ·ρᵢⱼ(r)/(⟨w⟩²·r) − 4πr·ρ. Here ρ = 1/29.665. For X-rays w is taken as the atomic number, and for neutrons it is the natural element's scattering length in pymatgen's table. At 300 K, in 1/Å²:

| r (Å) | X-rays | neutrons |
| --- | --- | --- |
| 1.20 | −0.51 | −0.51 |
| 1.30 | −0.55 | −0.55 |
| 1.40 | −0.59 | −0.59 |
| 1.50 | −0.64 | −0.64 |
| 1.60 | −0.68 | −0.68 |
| 1.70 | −0.72 | −0.72 |
| 1.80 | −0.76 | −0.76 |
| 1.90 | −0.80 | −0.80 |
| 2.00 | −0.85 | −0.85 |
| 2.10 | −0.89 | −0.89 |
| 2.20 | −0.93 | −0.93 |
| 2.30 | −0.58 | −0.73 |
| 2.40 | 2.24 | 1.08 |
| 2.50 | 0.13 | 0.29 |
| 2.60 | −0.53 | 0.42 |
| 2.70 | −0.52 | 0.31 |
| 2.80 | −0.47 | −0.27 |
| 2.90 | −0.39 | −0.69 |
| 3.00 | −0.60 | −0.93 |
| 3.10 | −0.85 | −1.00 |
| 3.20 | −0.68 | −0.74 |
| 3.30 | −0.12 | −0.19 |
| 3.40 | 0.56 | 0.45 |
| 3.50 | 1.19 | 1.10 |
| 3.60 | 1.68 | 1.68 |
| 3.70 | 1.91 | 1.98 |
| 3.80 | 1.83 | 1.85 |
| 3.90 | 1.46 | 1.37 |
| 4.00 | 0.85 | 0.69 |
| 4.10 | 0.24 | 0.09 |
| 4.20 | −0.19 | −0.29 |
| 4.30 | −0.43 | −0.48 |
| 4.40 | −0.57 | −0.56 |
| 4.50 | −0.62 | −0.55 |
| 4.60 | −0.58 | −0.46 |
| 4.70 | −0.42 | −0.26 |
| 4.80 | −0.17 | 0.01 |
| 4.90 | −0.30 | −0.18 |
| 5.00 | −0.51 | −0.43 |
| 5.10 | −0.60 | −0.50 |
| 5.20 | −0.63 | −0.50 |
| 5.30 | −0.67 | −0.56 |
| 5.40 | −0.69 | −0.66 |
| 5.50 | −0.63 | −0.73 |
| 5.60 | −0.49 | −0.72 |
| 5.70 | −0.31 | −0.60 |
| 5.80 | −0.12 | −0.37 |
| 5.90 | 0.02 | −0.09 |
| 6.00 | 0.09 | 0.14 |
| 6.10 | 0.11 | 0.31 |
| 6.20 | 0.13 | 0.42 |
| 6.30 | 0.24 | 0.52 |
| 6.40 | 0.50 | 0.66 |
| 6.50 | 0.83 | 0.84 |
| 6.60 | 1.10 | 0.97 |
| 6.70 | 1.17 | 0.96 |
| 6.80 | 1.01 | 0.76 |
| 6.90 | 0.66 | 0.45 |
| 7.00 | 0.30 | 0.15 |
| 7.10 | 0.05 | −0.03 |
| 7.20 | −0.07 | −0.10 |
| 7.30 | −0.09 | −0.09 |
| 7.40 | −0.09 | −0.07 |
| 7.50 | −0.13 | −0.09 |
| 7.60 | −0.22 | −0.17 |
| 7.70 | −0.36 | −0.30 |
| 7.80 | −0.53 | −0.45 |
| 7.90 | −0.67 | −0.56 |
| 8.00 | −0.74 | −0.59 |

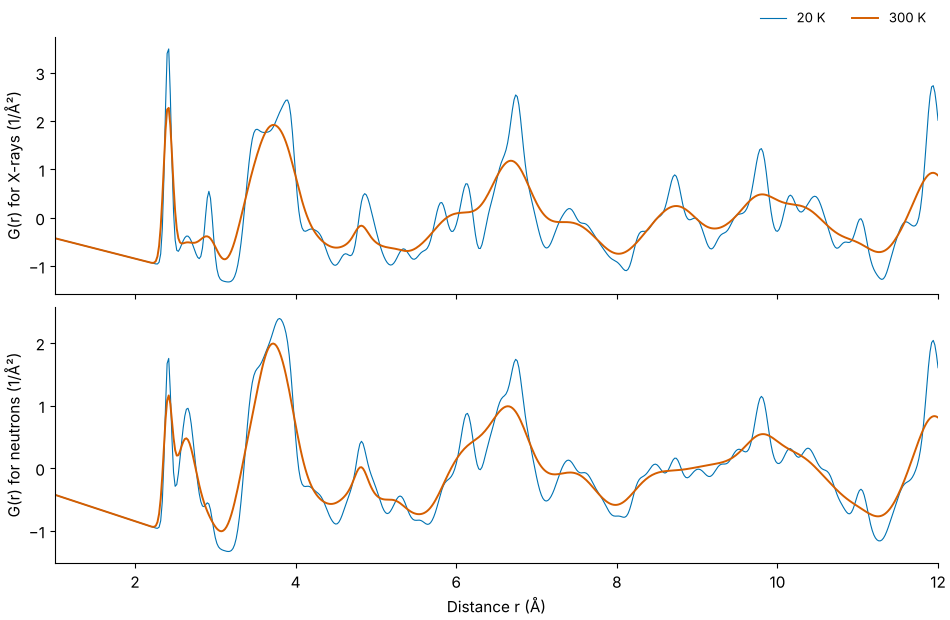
The reduced pair distribution function of S7 at 20 and 300 K, weighted for X-rays and for neutrons. The peaks' widths come from harmonic vibration alone, with no instrument's blur.

#### Kinetic energies and isotopes

An atom's kinetic energy K is half of its share of every mode's energy, and its mean force constant is its mass times its mean square angular frequency. K exceeds the classical 3kT/2 by an amount that, when hot, goes as the force constant over the mass, so among one element's sites the stiffest draws the heavy isotopes most. Modes too soft to count elsewhere are given their classical energy here. For a nominal isotope one unit heavier than the element's mean mass m, whether or not it has one, ln β = (K/kT − 3/2)/(m + 1), to first order in the mass. For the first site below at 300 K that is (42.545/25.852 − 1.5)/(24.30 + 1) = 5.76×10⁻³. Between two phases at equilibrium the difference of their 1000 ln β is the vibrational part of the fractionation, per thousand. In the heaviest elements the nucleus's size matters more.

| Element | Atoms | Nearest neighbour (Å) | K at 20 K (meV) | K at 300 K | K at 600 K | Force constant (N/m) | 1000 ln β at 300 K | At 600 K |
| --- | --- | --- | --- | --- | --- | --- | --- | --- |
| Mg | 1 | 2.511 | 20.003 | 42.545 | 79.476 | 74 | 5.76 | 1.47 |
| Mg | 1 | 2.593 | 20.144 | 42.504 | 79.452 | 73 | 5.69 | 1.45 |
| Mg | 1 | 2.553 | 20.255 | 42.626 | 79.517 | 76 | 5.88 | 1.50 |
| Mg | 1 | 2.597 | 20.290 | 42.576 | 79.490 | 75 | 5.81 | 1.48 |
| Br | 1 | 2.511 | 8.217 | 39.531 | 77.936 | 48 | 0.36 | 0.09 |
| Br | 1 | 2.416 | 11.075 | 40.155 | 78.252 | 89 | 0.66 | 0.17 |
| Br | 1 | 2.407 | 11.054 | 40.181 | 78.266 | 90 | 0.67 | 0.17 |
| Br | 1 | 2.410 | 11.290 | 40.220 | 78.286 | 93 | 0.69 | 0.17 |
| Br | 1 | 2.401 | 9.400 | 39.932 | 78.140 | 74 | 0.55 | 0.14 |
| Br | 1 | 2.423 | 12.468 | 40.499 | 78.427 | 111 | 0.82 | 0.21 |
| Br | 1 | 2.410 | 9.925 | 39.964 | 78.156 | 76 | 0.57 | 0.14 |
| Br | 1 | 2.399 | 9.692 | 39.967 | 78.158 | 77 | 0.57 | 0.14 |
| Br | 1 | 2.660 | 9.578 | 39.681 | 78.010 | 58 | 0.43 | 0.11 |
| Br | 1 | 2.697 | 9.707 | 39.689 | 78.014 | 58 | 0.44 | 0.11 |
| Br | 1 | 2.684 | 9.574 | 39.660 | 78.000 | 56 | 0.42 | 0.11 |
| Br | 1 | 2.667 | 9.838 | 39.710 | 78.025 | 59 | 0.45 | 0.11 |
| Br | 1 | 2.597 | 9.685 | 39.723 | 78.032 | 60 | 0.45 | 0.11 |
| Br | 1 | 2.593 | 9.330 | 39.697 | 78.019 | 59 | 0.44 | 0.11 |
| Br | 1 | 2.553 | 9.846 | 39.781 | 78.062 | 64 | 0.48 | 0.12 |
| Br | 1 | 2.597 | 9.754 | 39.751 | 78.046 | 62 | 0.47 | 0.12 |
| Rb | 1 | 3.365 | 6.175 | 39.124 | 77.729 | 23 | 0.15 | 0.04 |
| Rb | 1 | 3.354 | 6.775 | 39.197 | 77.766 | 28 | 0.19 | 0.05 |
| Rb | 1 | 3.357 | 6.174 | 39.117 | 77.726 | 23 | 0.15 | 0.04 |
| Rb | 1 | 3.412 | 6.249 | 39.133 | 77.734 | 24 | 0.16 | 0.04 |
| Au | 1 | 2.399 | 7.618 | 39.600 | 77.973 | 131 | 0.16 | 0.04 |
| Au | 1 | 2.410 | 7.851 | 39.587 | 77.965 | 128 | 0.16 | 0.04 |
| Au | 1 | 2.401 | 7.658 | 39.604 | 77.975 | 131 | 0.16 | 0.04 |
| Au | 1 | 2.407 | 6.974 | 39.496 | 77.920 | 114 | 0.14 | 0.04 |

### Limits

As a test, six supercells were drawn from the harmonic phonons' own distribution of displacements, with zero-point motion. This is the rms force that the harmonic constants miss in them, as a share of the whole, at the first of 100, 300 and 600 K where it passes 40%. A large share need not shift an element's mean frequency much.

| T (K) | All atoms of S7 | Mg | Br | Rb | Au |
| --- | --- | --- | --- | --- | --- |
| 600 | 45% | 48% | 45% | 56% | 39% |

The motion is harmonic, so the peaks are symmetric. These values have no error bar of their own. In S7 45% of the rms force at 600 K isn't harmonic, so its values at that temperature and above are rough. No separate long-range electric term is added to the phonons, so the splitting of longitudinal from transverse optical modes is missing at Γ and rough near it.

## Optical properties of RbMgAuBr4 in polymorph S7

It is one ordered structure, in space group P1.

#### Set-up

The cell has 28 atoms, and these vectors in Å, which fix the axes x, y and z and all fractional coordinates: a₁ = (6.7561, -0.0099, -0.0040); a₂ = (-0.0170, 9.8494, 0.0246); a₃ = (-0.4760, -3.3217, 12.5786). The ground state is that of r²SCAN+rVV10 in VASP, at 600 eV on a 3×2×2 mesh, with 232 valence electrons.

```
       N       E                     dE             d eps       ncg     rms          rms(c)
DAV:   1    -0.523327451196E+03   -0.52333E+03   -0.60312E+00  3405   0.186E+01    0.236E+01
DAV:   2    -0.523337702108E+03   -0.10251E-01   -0.94498E-01  3930   0.409E+00    0.205E+01
DAV:   3    -0.523306028572E+03    0.31674E-01   -0.54285E-01  4080   0.421E+00    0.296E+01
DAV:   4    -0.523282353845E+03    0.23675E-01   -0.23457E-01  3840   0.205E+00    0.588E+00
DAV:   5    -0.523283754451E+03   -0.14006E-02   -0.57630E-02  4695   0.721E-01    0.102E+00
DAV:   6    -0.523282880327E+03    0.87412E-03   -0.67372E-03  4440   0.317E-01    0.653E-01
DAV:   7    -0.523282343115E+03    0.53721E-03   -0.17397E-03  4530   0.198E-01    0.110E-01
DAV:   8    -0.523282237906E+03    0.10521E-03   -0.53106E-04  4530   0.942E-02    0.777E-02
DAV:   9    -0.523282198430E+03    0.39476E-04   -0.89715E-05  3840   0.489E-02    0.206E-01
DAV:  10    -0.523282192139E+03    0.62909E-05   -0.37967E-05  3045   0.267E-02
   1 F= -.52328219E+03 E0= -.52328219E+03  d E =-.109167E-21
```

Its density was then held while many empty bands were found on other meshes. ε₂ is the sum of the squared dipoles of all the vertical transitions at each energy, integrated by tetrahedra, and ε₁ follows from it by the Kramers–Kronig relation. This treats electrons and holes as independent, so it has no excitons, no local fields and no transitions that need a phonon. These are the optical run's main settings.

```
ENCUT = 600
NBANDS = 354
ISMEAR = -5
SIGMA = 0.03
METAGGA = R2SCAN
LUSE_VDW = True
BPARAM = 11.95
CPARAM = 0.0093
ICHARG = 11
LOPTICS = True
OMEGAMAX = 120
NEDOS = 12001
CSHIFT = 1e-06
```

#### Convergence

On the 3×2×2 mesh VASP's real part begins with the static tensor:

```
  frequency dependent      REAL DIELECTRIC FUNCTION (independent particle, no local field effects) density-density
     E(ev)        X           Y           Z          XY          YZ          ZX
    0.000000    3.681965    3.878827    3.800652   -0.033671    0.176948   -0.036159
```

On the 4×3×3 mesh VASP's real part begins with the static tensor:

```
  frequency dependent      REAL DIELECTRIC FUNCTION (independent particle, no local field effects) density-density
     E(ev)        X           Y           Z          XY          YZ          ZX
    0.000000    3.672769    3.861819    3.789155   -0.036697    0.183724   -0.032948
```

| Mesh | Distinct points | Bands | Complete to (eV) | Least direct gap (eV) | ε₁(0) along x | Along y | Along z | Mean |
| --- | --- | --- | --- | --- | --- | --- | --- | --- |
| 3×2×2 | 8 | 360 | 24.03 | 2.680 | 3.682 | 3.879 | 3.801 | 3.787 |
| 4×3×3 | 19 | 360 | 23.87 | 2.680 | 3.673 | 3.862 | 3.789 | 3.775 |

A run is complete up to its top band's lowest level, measured from the valence top. VASP rounds the number of bands up to suit its processors, so two meshes can have unlike numbers. The finer mesh is the one used from here on. As a check, the static limit was also summed directly from the dipoles at the mesh's points, as ε = 1 + (8π e²/V) Σ w r²/ΔE, where r² is the squared dipole as a mean over x, y and z, with e² = 14.400 eV Å, V = 837.55 Å³ and w each point's weight with its spins. That gives 3.774, against 3.775 from VASP. Up to 21 eV, where both runs are complete, this sum is 3.703 on the coarser mesh and 3.700 on the finer. The table shows how this sum and the oscillator strengths build up with the transitions' energy.

| Up to (eV) | ε₁(0) so far | Electrons' worth of strength |
| --- | --- | --- |
| 3 | 1.006 | 0.03 |
| 4 | 1.078 | 0.60 |
| 5 | 1.324 | 3.77 |
| 6 | 1.626 | 9.40 |
| 7 | 1.993 | 18.83 |
| 8 | 2.332 | 30.41 |
| 9 | 2.632 | 43.59 |
| 10 | 2.885 | 57.38 |
| 12 | 3.236 | 82.75 |
| 14 | 3.410 | 100.35 |
| 16 | 3.510 | 113.91 |
| 18 | 3.597 | 129.36 |
| 20 | 3.676 | 146.48 |
| 22 | 3.719 | 157.86 |
| 24 | 3.745 | 166.20 |
| 26 | 3.761 | 172.30 |
| 28 | 3.768 | 175.23 |
| 30 | 3.770 | 176.44 |
| all | 3.774 | 182.06 |

A complete set of bands would give about the cell's 232 electrons, so 50 are missing, all in transitions above 23.87 eV. One electron's strength at the energy ΔE adds (4π e² ħ²/mV)/ΔE² = 1.65 eV²/ΔE² to the static permittivity. So the permittivity here is too low, by at most 50 × 1.65/23.87² = 0.14, and by less as far as those transitions lie higher.

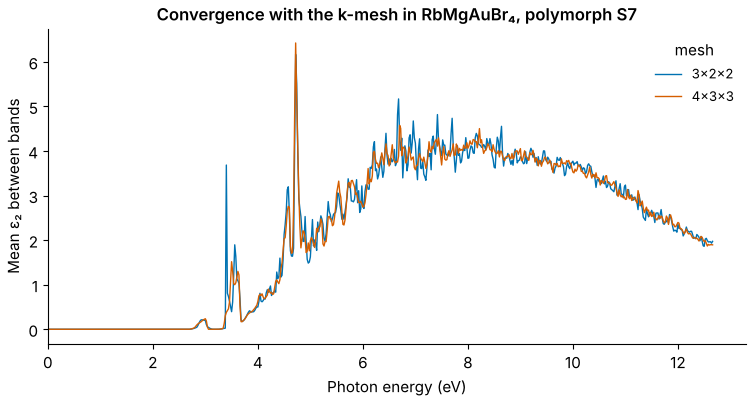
The mean ε₂ of transitions between bands on each k-mesh, as calculated, with no shift and no further smoothing.

#### The gap

The band edges were sought on the finer mesh and in a further run at the held density, at Γ and at the band edges' own points. These are VASP's levels in eV round the gap, where the edges and the least direct gap lie.

```
 k-point     2 :       0.5000    0.0000    0.0000
  band No.  band energies     occupation
    115       0.3457      2.00000
    116       0.9962      2.00000
    117       3.9282      0.00000
    118       4.3301      0.00000
 k-point     1 :       0.0000    0.0000    0.0000
  band No.  band energies     occupation
    115       0.2348      2.00000
    116       0.7761      2.00000
    117       3.4558      0.00000
    118       4.3245      0.00000
```

So r²SCAN+rVV10 has the valence top at (0.5, 0, 0) and the conduction bottom at Γ, and its gap is 3.4558 − 0.9962 = 2.460 eV. The least direct gap is 2.680 eV, at Γ.

A semilocal functional tends to make gaps too narrow, so the levels were calculated again in the hybrid HSE06. A gap needs fewer k-points than a spectrum does. It was run at 500 eV on a 3×2×2 mesh, with the band edges' own points added at no weight where the mesh lacks them. r²SCAN was run first with the same settings and no rVV10, to give the starting orbitals and a gap to compare with.

```
 k-point     9 :       0.5000    0.0000    0.0000
  band No.  band energies     occupation
    115       0.3570      2.00000
    116       1.0093      2.00000
    117       3.9609      0.00000
    118       4.3629      0.00000
 k-point     1 :       0.0000    0.0000    0.0000
  band No.  band energies     occupation
    115       0.2463      2.00000
    116       0.7905      2.00000
    117       3.5003      0.00000
    118       4.3595      0.00000
```

Its gap is 3.5003 − 1.0093 = 2.491 eV, and its least direct gap among these few points 2.710 eV. The hybrid then took these settings and cycles.

```
ENCUT = 500
NBANDS = 132
GGA = PE
LHFCALC = True
HFSCREEN = 0.20787
PRECFOCK = Fast
```

```
       N       E                     dE             d eps       ncg     rms          rms(c)
DAV:   1    -0.955705336678E+02   -0.95571E+02   -0.32110E+00  3468   0.193E+01    0.115E+01
DAV:   2    -0.956269760867E+02   -0.56442E-01   -0.38105E-01  4116   0.221E+00    0.105E+01
DAV:   3    -0.956264705240E+02    0.50556E-03   -0.35575E-02  4092   0.105E+00    0.853E+00
DAV:   4    -0.956237922464E+02    0.26783E-02   -0.16021E-02  3768   0.758E-01    0.631E+00
DAV:   5    -0.956234223394E+02    0.36991E-03   -0.50166E-03  2688   0.405E-01    0.485E+00
DAV:   6    -0.956234881077E+02   -0.65768E-04   -0.37199E-03  2484   0.278E-01    0.368E+00
DAV:   7    -0.956235160373E+02   -0.27930E-04   -0.66035E-04  1728   0.246E-01
   1 F= -.95623516E+02 E0= -.95623516E+02  d E =-.723853E-51
```

These are its levels at every point that was run.

```
 k-point     1 :       0.0000    0.0000    0.0000
  band No.  band energies     occupation
    115      -0.2725      2.00000
    116       0.2940      2.00000
    117       3.7631      0.00000
    118       4.6738      0.00000
 k-point     2 :       0.3333    0.0000    0.0000
  band No.  band energies     occupation
    115      -0.1860      2.00000
    116       0.5066      2.00000
    117       4.1642      0.00000
    118       4.7838      0.00000
 k-point     3 :       0.0000    0.5000    0.0000
  band No.  band energies     occupation
    115      -0.3719      2.00000
    116       0.2822      2.00000
    117       4.3055      0.00000
    118       4.6118      0.00000
 k-point     4 :       0.3333    0.5000    0.0000
  band No.  band energies     occupation
    115      -0.2277      2.00000
    116       0.4823      2.00000
    117       4.3394      0.00000
    118       4.7593      0.00000
 k-point     5 :       0.0000    0.0000    0.5000
  band No.  band energies     occupation
    115      -0.3032      2.00000
    116       0.2971      2.00000
    117       3.9787      0.00000
    118       4.6473      0.00000
 k-point     6 :       0.3333    0.0000    0.5000
  band No.  band energies     occupation
    115      -0.2110      2.00000
    116       0.4934      2.00000
    117       4.2383      0.00000
    118       4.7608      0.00000
 k-point     7 :       0.0000    0.5000    0.5000
  band No.  band energies     occupation
    115      -0.3656      2.00000
    116       0.2714      2.00000
    117       4.2209      0.00000
    118       4.5285      0.00000
 k-point     8 :       0.3333    0.5000    0.5000
  band No.  band energies     occupation
    115      -0.2027      2.00000
    116       0.4715      2.00000
    117       4.3267      0.00000
    118       4.7432      0.00000
 k-point     9 :       0.5000    0.0000    0.0000
  band No.  band energies     occupation
    115      -0.1526      2.00000
    116       0.5620      2.00000
    117       4.3229      0.00000
    118       4.7358      0.00000
```

The valence top lies at (0.5, 0, 0) and the conduction bottom at Γ, so the gap is 3.7631 − 0.5620 = 3.201 eV. Among these points the least direct gap is 3.469 eV, at Γ. At the same settings the hybrid thus changes the gap by +0.710 eV. Those settings, with no rVV10, a lower cutoff and fewer points, take the gap from r²SCAN+rVV10's 2.460 to 2.491 eV, which no error bar here covers. Against the gap of the spectrum's own bands, HSE06's lies 3.2011 − 2.4596 = 0.7415 eV higher. Moving all their empty levels up by that puts their least direct gap at 2.680 + 0.741 = 3.42 eV.

For an error bar both were run again on a 2×2×1 mesh. First r²SCAN, then HSE06:

```
 k-point     2 :       0.5000    0.0000    0.0000
  band No.  band energies     occupation
    115       0.3571      2.00000
    116       1.0099      2.00000
    117       3.9621      0.00000
    118       4.3638      0.00000
 k-point     1 :       0.0000    0.0000    0.0000
  band No.  band energies     occupation
    115       0.2464      2.00000
    116       0.7914      2.00000
    117       3.5011      0.00000
    118       4.3591      0.00000
```

```
 k-point     2 :       0.5000    0.0000    0.0000
  band No.  band energies     occupation
    115      -0.1530      2.00000
    116       0.5619      2.00000
    117       4.3248      0.00000
    118       4.7377      0.00000
 k-point     1 :       0.0000    0.0000    0.0000
  band No.  band energies     occupation
    115      -0.2721      2.00000
    116       0.2942      2.00000
    117       3.7648      0.00000
    118       4.6753      0.00000
```

Here the gaps are 3.5011 − 1.0099 = 2.491 eV and 3.7648 − 0.5619 = 3.203 eV, so the hybrid's change is +0.712 eV. HSE06's gaps on the two meshes differ by |3.2011 − 3.2029| = 0.0018 eV.

Heavy atoms' orbitals make up part of the band edges, so r²SCAN was also run with spinors and spin–orbit coupling, self-consistently on a 2×2×1 mesh with the band edges' own points added. These are the edges without the coupling, and then with it, where each level holds one electron.

```
 k-point     2 :       0.5000    0.0000    0.0000
  band No.  band energies     occupation
    115       0.1177      2.00000
    116       0.7712      2.00000
    117       3.7225      0.00000
    118       4.1246      0.00000
 k-point     1 :       0.0000    0.0000    0.0000
  band No.  band energies     occupation
    115       0.0074      2.00000
    116       0.5526      2.00000
    117       3.2616      0.00000
    118       4.1205      0.00000
```

```
 k-point     2 :       0.5000    0.0000    0.0000
  band No.  band energies     occupation
    229       0.2450      1.00000
    230       0.2450      1.00000
    231       0.8496      1.00000
    232       0.8496      1.00000
    233       3.7222      0.00000
    234       3.7222      0.00000
    235       4.1181      0.00000
    236       4.1181      0.00000
 k-point     1 :       0.0000    0.0000    0.0000
  band No.  band energies     occupation
    229       0.1697      1.00000
    230       0.1697      1.00000
    231       0.6493      1.00000
    232       0.6493      1.00000
    233       3.2656      0.00000
    234       3.2656      0.00000
    235       4.1082      0.00000
    236       4.1082      0.00000
```

The gap goes from 3.2616 − 0.7712 = 2.490 eV to 3.2656 − 0.8496 = 2.416 eV, a change of -0.074 eV. Added to HSE06's gap, that gives 3.13 eV. The spectrum below leaves the coupling out.

#### Which transitions are allowed

A transition's oscillator strength along an axis is f = ΔE |r|² / (ħ²/2m), with r the dipole between its two states, read from VASP's file WAVEDER. It is added up over degenerate levels, for one spin. ħ²/2m is 3.810 eV Å². Here and below, physical constants are CODATA's. V1 is the highest filled band and C1 the lowest empty one. Here a transition counts as allowed if f reaches 0.05 along some axis, as forbidden if it stays under 0.001, and as weak in between. These are the lowest at the points of the further run, among those from at most the 11 highest filled bands to at most the 7 lowest empty ones, with r²SCAN+rVV10's own energies.

At Γ:

| ΔE (eV) | From | To | r² along x, y, z (Å²) | f along x | f along y | f along z | Kind |
| --- | --- | --- | --- | --- | --- | --- | --- |
| 2.680 | V1 (Au d 72% and Br p 20%) | C1 (Au d 30%, Br p 28%, Au s 16% and Br s 15%) | 0.0112, 0.0426, 0.0002 | 0.0078 | 0.0300 | 0.0002 | weak |
| 3.221 | V2 (Br p 58% and Au d 39%) | C1 (Au d 30%, Br p 28%, Au s 16% and Br s 15%) | 0.0362, 0.0061, 0.0416 | 0.0306 | 0.0051 | 0.0352 | weak |
| 3.378 | V3 (Br p 81% and Au d 16%) | C1 (Au d 30%, Br p 28%, Au s 16% and Br s 15%) | 0.0009, 0.0613, 0.0004 | 0.0008 | 0.0543 | 0.0004 | allowed |
| 3.408 | V4 (Br p 73% and Au d 25%) | C1 (Au d 30%, Br p 28%, Au s 16% and Br s 15%) | 0.1746, 0.0071, 0.0030 | 0.1562 | 0.0064 | 0.0027 | allowed |
| 3.446 | V5 (Br p 75% and Au d 23%) | C1 (Au d 30%, Br p 28%, Au s 16% and Br s 15%) | 0.0177, 0.0520, 0.0021 | 0.0160 | 0.0471 | 0.0019 | weak |
| 3.533 | V6 (Br p 58% and Au d 40%) | C1 (Au d 30%, Br p 28%, Au s 16% and Br s 15%) | 0.0006, 0.0149, 0.0001 | 0.0006 | 0.0138 | 0.0001 | weak |
| 3.548 | V1 (Au d 72% and Br p 20%) | C2 (Br p 35%, Au s 20% and Au d 20%) | 0.1643, 0.3827, 0.1971 | 0.1530 | 0.3564 | 0.1835 | allowed |
| 3.559 | V7 (Br p 66% and Au d 31%) | C1 (Au d 30%, Br p 28%, Au s 16% and Br s 15%) | 0.0417, 0.0767, 0.0053 | 0.0389 | 0.0716 | 0.0049 | allowed |
| 3.643 | V1 (Au d 72% and Br p 20%) | C3 (Br p 39%, Au s 26% and Au d 17%) | 0.0068, 0.0003, 0.0146 | 0.0065 | 0.0003 | 0.0140 | weak |
| 3.672 | V8 (Br p 56% and Au d 42%) | C1 (Au d 30%, Br p 28%, Au s 16% and Br s 15%) | 0.0224, 0.0058, 0.0000 | 0.0216 | 0.0056 | 0.0001 | weak |
| 3.716 | V9 (Br p 64% and Au d 29%) | C1 (Au d 30%, Br p 28%, Au s 16% and Br s 15%) | 0.0280, 0.1909, 0.0283 | 0.0273 | 0.1862 | 0.0276 | allowed |
| 3.744 | V10 (Br p 83% and Au d 14%) | C1 (Au d 30%, Br p 28%, Au s 16% and Br s 15%) | 0.1495, 0.0039, 0.0665 | 0.1470 | 0.0038 | 0.0654 | allowed |

At (0.5, 0, 0):

| ΔE (eV) | From | To | r² along x, y, z (Å²) | f along x | f along y | f along z | Kind |
| --- | --- | --- | --- | --- | --- | --- | --- |
| 2.932 | V1 (Au d 67% and Br p 23%) | C1 (Br p 36%, Au s 24% and Au d 22%) | 0.0131, 0.0366, 0.0035 | 0.0101 | 0.0282 | 0.0027 | weak |
| 3.334 | V1 (Au d 67% and Br p 23%) | C2 (Br p 37%, Au s 25% and Au d 19%) | 0.0009, 0.0627, 0.0263 | 0.0008 | 0.0548 | 0.0230 | allowed |
| 3.442 | V1 (Au d 67% and Br p 23%) | C3 (Br p 35%, Au s 24% and Au d 18%) | 0.0537, 0.2399, 0.1923 | 0.0485 | 0.2167 | 0.1737 | allowed |
| 3.583 | V2 (Br p 49% and Au d 45%) | C1 (Br p 36%, Au s 24% and Au d 22%) | 0.0077, 0.0220, 0.0015 | 0.0072 | 0.0207 | 0.0014 | weak |
| 3.657 | V1 (Au d 67% and Br p 23%) | C4 (Br p 34%, Au s 28% and Au d 17%) | 0.0024, 0.0050, 0.0073 | 0.0023 | 0.0048 | 0.0070 | weak |
| 3.788 | V3 (Br p 67% and Au d 32%) | C1 (Br p 36%, Au s 24% and Au d 22%) | 0.0481, 0.0274, 0.0002 | 0.0478 | 0.0272 | 0.0002 | weak |
| 3.861 | V4 (Br p 83% and Au d 16%) | C1 (Br p 36%, Au s 24% and Au d 22%) | 0.0123, 0.0105, 0.0068 | 0.0125 | 0.0107 | 0.0069 | weak |
| 3.885 | V5 (Br p 65% and Au d 32%) | C1 (Br p 36%, Au s 24% and Au d 22%) | 0.0039, 0.0066, 0.0050 | 0.0040 | 0.0067 | 0.0050 | weak |
| 3.937 | V6 (Br p 70% and Au d 27%) | C1 (Br p 36%, Au s 24% and Au d 22%) | 0.0400, 0.0000, 0.0194 | 0.0414 | 0.0000 | 0.0200 | weak |
| 3.984 | V2 (Br p 49% and Au d 45%) | C2 (Br p 37%, Au s 25% and Au d 19%) | 0.0554, 0.0110, 0.0229 | 0.0580 | 0.0115 | 0.0239 | allowed |
| 3.987 | V7 (Br p 57% and Au d 41%) | C1 (Br p 36%, Au s 24% and Au d 22%) | 0.0010, 0.0014, 0.0004 | 0.0011 | 0.0015 | 0.0004 | weak |
| 4.010 | V8 (Br p 54% and Au d 39%) | C1 (Br p 36%, Au s 24% and Au d 22%) | 0.2264, 0.0180, 0.0053 | 0.2382 | 0.0189 | 0.0056 | allowed |

The lowest transition, at Γ, goes from Au d 72% and Br p 20% to Au d 30%, Br p 28%, Au s 16% and Br s 15%. It is weak, with f = 0.030 along y. The lowest allowed one at the points listed lies 0.654 eV higher, at (0.5, 0, 0).

#### The spectrum

These are rows of VASP's imaginary part, every 0.1 eV and then every 0.5, on the 4×3×3 mesh, from just under the gap, before any shift.

```
  frequency dependent IMAGINARY DIELECTRIC FUNCTION (independent particle, no local field effects) density-density
     E(ev)      X         Y         Z        XY        YZ        ZX
    2.400000    0.000000    0.000000    0.000000    0.000000    0.000000    0.000000
    2.500000    0.000000    0.000000    0.000000    0.000000    0.000000    0.000000
    2.600000    0.000000    0.000000    0.000000    0.000000    0.000000    0.000000
    2.700000    0.001265    0.001713    0.000225   -0.000297   -0.000448    0.000294
    2.800000    0.050068    0.064232    0.008376   -0.013679   -0.017394    0.010991
    2.900000    0.205349    0.204337    0.043371   -0.067671   -0.077200    0.030757
    3.000000    0.402499    0.215848    0.084188   -0.080065   -0.105054    0.038217
    3.100000    0.000000    0.000000    0.000000    0.000000    0.000000    0.000000
    3.200000    0.000000    0.000000    0.000000    0.000000    0.000000    0.000000
    3.300000    0.011345    0.004532    0.003569   -0.004447   -0.001872    0.003643
    3.400000    0.355386    0.432678    0.358807    0.138307   -0.354977   -0.191121
    3.500000    1.473087    1.851757    1.433312    1.201378   -1.540329   -1.152649
    3.600000    1.556669    1.178335    0.775528    0.906880   -0.803761   -0.858564
    3.700000    0.235701    0.200896    0.074685    0.034086    0.026292   -0.027422
    3.800000    0.340432    0.417475    0.207542    0.016097    0.006972   -0.058390
    3.900000    0.560393    0.392148    0.275326   -0.059357    0.007622   -0.053337
    4.000000    1.010788    0.494621    0.357135   -0.200166    0.064687   -0.141200
    4.100000    1.047752    0.664311    0.443618   -0.312392    0.150321   -0.189930
    4.200000    0.994647    1.218330    0.577739   -0.432346    0.340363   -0.172177
    4.300000    0.890857    0.918662    0.522937   -0.128948    0.182051    0.015602
    4.400000    1.225153    1.183930    0.645626   -0.287480    0.210612    0.118536
    4.500000    2.426127    2.847522    0.908891    0.187636   -0.117751    0.199580
    4.600000    3.430314    3.557650    1.630016    0.051195    0.004481   -0.164705
    4.700000    3.259854    5.522930    5.098773    1.854346   -2.987358   -2.434609
    4.800000    1.843572    2.919208    2.250310    0.177689   -0.373490   -0.579054
    4.900000    2.279885    2.427909    1.470044   -0.276497    0.185465   -0.184050
    5.000000    1.684524    3.251952    1.501414   -0.284199    0.884138   -0.117766
    5.100000    2.025185    2.215916    1.615457   -0.656868    0.451421    0.194087
    5.200000    3.372536    2.014686    2.174033   -0.445795    0.564989    0.612729
    5.300000    1.549837    2.154734    2.123521    0.159944    0.749467   -0.099934
    5.400000    1.691945    2.948242    3.031533    0.109705    1.163583   -0.139314
    5.500000    2.022255    3.376019    3.834404    0.030294    1.742733    0.101904
    5.600000    1.517171    2.784515    3.662073   -0.051075    1.281195    0.107070
    5.700000    2.091591    3.484341    3.587985   -0.342841    1.646679   -0.006723
    5.800000    2.490453    3.588208    3.922671   -0.218737    1.731759   -0.296240
    5.900000    2.434246    3.049469    3.386165   -0.220056    1.389678    0.082469
    6.000000    2.172840    2.521575    3.539524   -0.171541    0.854771    0.095767
    6.100000    2.404677    3.772056    4.865735   -0.348492    2.123968    0.425959
    6.200000    2.483322    4.508976    5.147337   -0.708954    2.359579    0.292945
    6.300000    2.356803    3.822437    4.626538   -0.584971    1.926574   -0.048036
    6.400000    2.554476    3.784534    4.592640   -0.307462    1.768446    0.064595
    6.500000    2.439369    3.921612    4.610305   -0.148313    1.620879    0.360287
    6.600000    2.720138    4.091402    4.610597   -0.316698    1.553043    0.618981
    6.700000    3.327490    5.397774    5.285656   -0.379232    2.122538    0.513116
    6.800000    3.415806    4.149553    4.841572   -0.290446    1.504409    0.574217
    6.900000    3.211730    4.054661    4.594499   -0.205914    1.042548    0.409300
    7.000000    3.187701    3.386840    4.105852   -0.289640    0.439178    0.454699
    7.100000    3.435442    4.079205    4.050708   -0.428882    0.531764    0.169330
    7.200000    3.140662    3.674072    3.878920   -0.263850    0.517561    0.032289
    7.300000    3.778828    4.096372    4.052139   -0.332835    0.698726   -0.146856
    7.400000    4.050172    4.247391    4.472275   -0.081718    0.464389   -0.031597
    7.500000    3.617815    3.868101    3.431639   -0.051064    0.013155    0.038241
    7.600000    3.941427    4.147502    3.261161    0.070941    0.123827    0.272652
    7.700000    4.297518    3.883752    3.608751    0.024138    0.026445    0.326451
    7.800000    4.449060    4.174321    3.687401    0.086010    0.026624    0.092656
    7.900000    4.476586    4.059821    3.359066    0.062247   -0.162208    0.108192
    8.000000    4.801960    4.047596    3.378379    0.263782   -0.074904    0.058541
    8.100000    4.860382    4.359816    3.551474   -0.039794   -0.250204    0.236127
    8.200000    4.815579    4.693370    3.445694   -0.157066   -0.361354    0.111321
    8.300000    4.323286    4.048473    3.447132   -0.085937   -0.152777   -0.069628
    8.400000    4.518930    4.154285    3.727240   -0.236792   -0.061408    0.121770
    8.500000    4.292346    4.224271    3.494842   -0.361450   -0.308303    0.149984
    8.600000    4.170613    3.966394    3.355767   -0.066462   -0.100827    0.082365
    8.700000    3.909343    3.814285    3.505197    0.147605   -0.191401    0.022765
    8.800000    3.977452    3.910014    3.623293    0.107782   -0.461594   -0.013423
    8.900000    4.146130    3.941754    3.933838   -0.060994   -0.096736    0.043937
    9.000000    4.254285    4.067901    3.871820    0.148513   -0.124985    0.057094
    9.100000    3.839503    3.765421    3.917293   -0.010334   -0.150004    0.117514
    9.200000    4.129019    3.736617    3.827998    0.182555   -0.318247   -0.017035
    9.300000    3.871761    3.812973    3.836538   -0.006752   -0.366807   -0.266116
    9.400000    3.586262    3.612656    3.669569    0.162347   -0.262622   -0.096771
    9.500000    3.768135    3.737117    3.871403    0.006253   -0.065925   -0.012144
    9.600000    3.688092    3.524754    3.606871    0.032282   -0.285845   -0.032247
    9.700000    3.669005    3.641535    3.924166   -0.017309   -0.143335   -0.138087
    9.800000    3.774216    3.364505    3.889155    0.033232   -0.128054   -0.079768
    9.900000    3.855452    3.519618    3.881105   -0.043413   -0.169982   -0.056483
   10.000000    3.532534    3.195179    3.764874   -0.121831   -0.121502   -0.039465
   10.100000    3.826438    3.278534    4.046038   -0.030548   -0.223081    0.078646
   10.200000    3.590335    3.101881    3.696300    0.047630   -0.140084    0.007797
   10.300000    3.677628    3.175128    3.694935   -0.149128   -0.234151    0.100249
   10.400000    3.657321    3.160114    3.754698    0.087572   -0.073806    0.072281
   10.500000    3.415216    3.074756    3.596956   -0.003056   -0.196815    0.072693
   10.600000    3.314686    3.039845    3.645464    0.060683   -0.037767    0.202855
   10.700000    3.444716    2.858088    3.587495   -0.025464   -0.243917    0.050454
   10.800000    3.295207    2.989469    3.463359    0.006762   -0.174540    0.133950
   10.900000    3.044681    2.816745    3.128319    0.039380   -0.148382    0.031982
   11.000000    2.860005    2.728961    3.229599   -0.058426   -0.126346    0.037703
   11.100000    2.963786    2.819842    3.340299   -0.012277   -0.217197    0.081220
   11.200000    2.931082    2.730811    3.089856   -0.004519   -0.129956    0.124314
   11.300000    2.785028    2.676337    3.059323    0.015422   -0.015983    0.129013
   11.400000    2.737401    2.642985    2.901212    0.002156   -0.101287    0.008440
   11.500000    2.401372    2.531143    2.520278   -0.088973   -0.177402    0.052040
   11.600000    2.472282    2.364225    2.461902   -0.103202   -0.053164    0.035670
   11.700000    2.520828    2.387248    2.610507    0.085786   -0.124875   -0.069742
   11.800000    2.423086    2.547295    2.590730    0.013637   -0.097322    0.037290
   11.900000    2.350251    2.247605    2.333097    0.050756   -0.080014    0.068883
   12.000000    2.441888    2.407717    2.311025    0.052767   -0.146166   -0.054059
   12.100000    2.179170    2.159865    2.188519    0.055981   -0.143435   -0.011201
   12.200000    2.107783    2.130112    2.164773    0.086692   -0.089140   -0.072769
   12.300000    2.065930    2.088286    1.991641    0.090678   -0.146829   -0.018126
   12.400000    1.970438    1.964627    1.958689   -0.008459   -0.094392    0.011274
   12.500000    2.009168    2.023876    1.852607   -0.020124   -0.121961   -0.050231
   12.600000    1.890456    1.945622    1.834442    0.034877   -0.116232    0.032756
   13.000000    1.758595    1.766804    1.670637    0.020889   -0.065622   -0.059223
   13.500000    1.657244    1.593151    1.550942   -0.010309    0.026415   -0.052502
   14.000000    1.360450    1.462069    1.265621   -0.019874    0.043714   -0.003851
   14.500000    1.256821    1.328948    1.219243   -0.007420   -0.000157    0.051496
   15.000000    1.188557    1.167429    1.050258   -0.077798   -0.034136    0.021020
   15.500000    1.138209    1.174323    0.973936   -0.038412   -0.024840   -0.004038
   16.000000    1.106288    1.023132    0.979695   -0.042055    0.011039   -0.006828
   16.500000    1.165670    1.150527    1.131660    0.091704   -0.046383   -0.024785
   17.000000    1.325213    1.178623    1.204778    0.046202   -0.052136   -0.009250
   17.500000    1.246733    1.186350    1.325139    0.071745    0.032092   -0.108576
   18.000000    1.123677    1.101760    1.246248    0.028919   -0.082410    0.011875
   18.500000    1.240473    1.192437    1.248409   -0.002003   -0.038450    0.002496
   19.000000    1.231475    1.206118    1.187261    0.008007   -0.013965    0.057183
   19.500000    1.051872    0.964005    0.933777    0.023361   -0.056491    0.034433
   20.000000    0.894975    0.882953    0.955330    0.022390   -0.080983    0.011283
   20.500000    0.776541    0.738830    0.760030    0.036760   -0.085821   -0.022135
   21.000000    0.685998    0.745235    0.697549    0.014141   -0.062520    0.004127
   21.500000    0.612576    0.641599    0.605493    0.016371   -0.025610    0.024672
   22.000000    0.591419    0.585791    0.563920   -0.009984   -0.012680   -0.022574
   22.500000    0.517325    0.502399    0.502008   -0.007024   -0.032485   -0.018306
   23.000000    0.462216    0.445842    0.452817    0.009371   -0.046163   -0.018986
   23.500000    0.441009    0.443581    0.428312    0.000871   -0.042666    0.000594
```

Every transition under 30 eV was moved up by the 0.741 eV that brings the gap to HSE06's, with its dipole kept, and ε₁ was found again. That takes the mean static permittivity from 3.77 to 3.53, with principal values from 3.41 to 3.75.

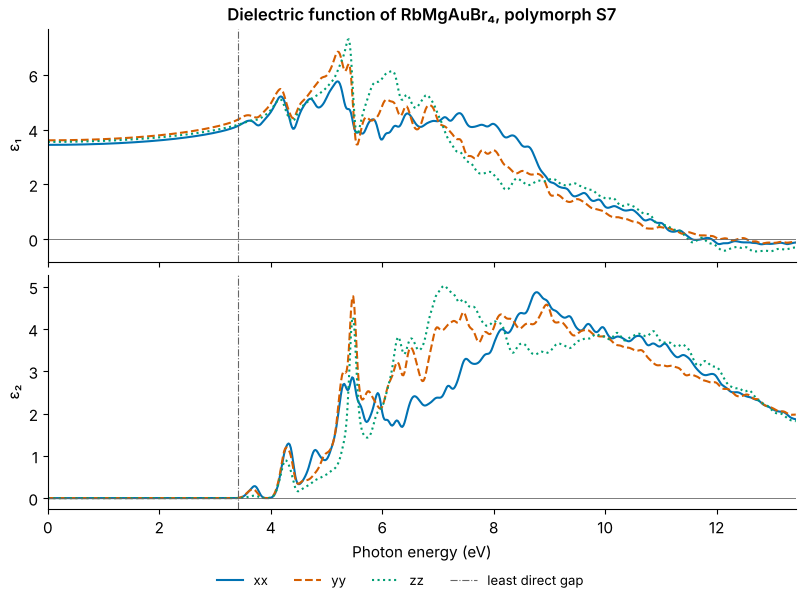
The real (top) and imaginary (bottom) diagonal parts of the dielectric tensor from independent transitions in r²SCAN+rVV10, moved up by 0.74 eV to HSE06's gap, smoothed by 0.05 eV.

The table gives the tensor that results, in the axes above, each value as a mean over 0.02 eV. The complex index is n + ik = √ε, the absorption coefficient is α = 4πk/λ, and the reflectance face on is |(√ε − 1)/(√ε + 1)|². In the table n, k and α are those of the mean of the tensor's diagonal, and R is the mean over its three principal polarisations.

| Energy (eV) | ε₁ xx | ε₁ yy | ε₁ zz | ε₁ xy | ε₁ xz | ε₁ yz | ε₂ xx | ε₂ yy | ε₂ zz | ε₂ xy | ε₂ xz | ε₂ yz | n | k | α (1/µm) | R (%) |
| --- | --- | --- | --- | --- | --- | --- | --- | --- | --- | --- | --- | --- | --- | --- | --- | --- |
| 0.0 | 3.44 | 3.61 | 3.55 | -0.03 | -0.03 | 0.16 | 0.00 | 0.00 | 0.00 | 0.00 | 0.00 | 0.00 | 1.880 | 0.000 | 0.00 | 9.3 |
| 0.5 | 3.45 | 3.62 | 3.56 | -0.03 | -0.03 | 0.17 | 0.00 | 0.00 | 0.00 | 0.00 | 0.00 | 0.00 | 1.883 | 0.000 | 0.00 | 9.4 |
| 1.0 | 3.48 | 3.65 | 3.59 | -0.03 | -0.03 | 0.17 | 0.00 | 0.00 | 0.00 | 0.00 | 0.00 | 0.00 | 1.890 | 0.000 | 0.00 | 9.5 |
| 1.5 | 3.53 | 3.71 | 3.64 | -0.03 | -0.03 | 0.17 | 0.00 | 0.00 | 0.00 | 0.00 | 0.00 | 0.00 | 1.904 | 0.000 | 0.00 | 9.7 |
| 2.0 | 3.61 | 3.79 | 3.72 | -0.03 | -0.04 | 0.18 | 0.00 | 0.00 | 0.00 | 0.00 | 0.00 | 0.00 | 1.925 | 0.000 | 0.00 | 10.0 |
| 2.5 | 3.72 | 3.92 | 3.82 | -0.03 | -0.04 | 0.18 | 0.00 | 0.00 | 0.00 | 0.00 | 0.00 | 0.00 | 1.955 | 0.000 | 0.00 | 10.4 |
| 2.6 | 3.75 | 3.95 | 3.85 | -0.03 | -0.05 | 0.18 | 0.00 | 0.00 | 0.00 | 0.00 | 0.00 | 0.00 | 1.962 | 0.000 | 0.00 | 10.5 |
| 2.7 | 3.78 | 3.98 | 3.88 | -0.03 | -0.05 | 0.18 | 0.00 | 0.00 | 0.00 | 0.00 | 0.00 | 0.00 | 1.970 | 0.000 | 0.00 | 10.7 |
| 2.8 | 3.81 | 4.02 | 3.91 | -0.03 | -0.05 | 0.18 | 0.00 | 0.00 | 0.00 | 0.00 | 0.00 | 0.00 | 1.978 | 0.000 | 0.00 | 10.8 |
| 2.9 | 3.85 | 4.06 | 3.95 | -0.03 | -0.06 | 0.18 | 0.00 | 0.00 | 0.00 | 0.00 | 0.00 | 0.00 | 1.988 | 0.000 | 0.00 | 10.9 |
| 3.0 | 3.89 | 4.10 | 3.98 | -0.03 | -0.06 | 0.18 | 0.00 | 0.00 | 0.00 | 0.00 | 0.00 | 0.00 | 1.998 | 0.000 | 0.00 | 11.1 |
| 3.1 | 3.93 | 4.15 | 4.02 | -0.03 | -0.06 | 0.18 | 0.00 | 0.00 | 0.00 | 0.00 | 0.00 | 0.00 | 2.009 | 0.000 | 0.00 | 11.2 |
| 3.2 | 3.98 | 4.21 | 4.07 | -0.03 | -0.07 | 0.18 | 0.00 | 0.00 | 0.00 | 0.00 | 0.00 | 0.00 | 2.021 | 0.000 | 0.00 | 11.4 |
| 3.3 | 4.04 | 4.27 | 4.11 | -0.03 | -0.08 | 0.17 | 0.00 | 0.00 | 0.00 | 0.00 | 0.00 | 0.00 | 2.035 | 0.000 | 0.00 | 11.6 |
| 3.4 | 4.12 | 4.35 | 4.17 | -0.03 | -0.08 | 0.16 | 0.00 | 0.00 | 0.00 | 0.00 | 0.00 | 0.00 | 2.052 | 0.000 | 0.00 | 11.9 |
| 3.5 | 4.23 | 4.47 | 4.24 | -0.04 | -0.08 | 0.14 | 0.02 | 0.03 | 0.00 | 0.00 | 0.00 | -0.01 | 2.077 | 0.004 | 0.14 | 12.2 |
| 3.6 | 4.34 | 4.54 | 4.31 | -0.05 | -0.10 | 0.13 | 0.16 | 0.17 | 0.03 | -0.05 | 0.03 | -0.06 | 2.097 | 0.029 | 1.05 | 12.5 |
| 3.7 | 4.32 | 4.47 | 4.36 | 0.02 | -0.14 | 0.17 | 0.32 | 0.24 | 0.07 | -0.09 | 0.04 | -0.10 | 2.094 | 0.050 | 1.88 | 12.5 |
| 3.8 | 4.10 | 4.48 | 4.39 | 0.08 | -0.18 | 0.21 | 0.01 | 0.00 | 0.00 | 0.00 | 0.00 | 0.00 | 2.078 | 0.001 | 0.03 | 12.3 |
| 3.9 | 4.39 | 4.70 | 4.53 | 0.08 | -0.21 | 0.14 | 0.00 | 0.00 | 0.00 | 0.00 | 0.00 | 0.00 | 2.130 | 0.000 | 0.00 | 13.0 |
| 4.0 | 4.62 | 4.92 | 4.69 | 0.12 | -0.27 | 0.05 | 0.00 | 0.00 | 0.00 | 0.00 | 0.00 | 0.00 | 2.178 | 0.000 | 0.01 | 13.7 |
| 4.1 | 5.04 | 5.43 | 5.09 | 0.29 | -0.48 | -0.25 | 0.08 | 0.17 | 0.12 | 0.02 | -0.03 | -0.13 | 2.277 | 0.028 | 1.15 | 15.1 |
| 4.2 | 5.41 | 5.80 | 5.31 | 0.64 | -0.74 | -0.42 | 0.68 | 0.60 | 0.52 | 0.31 | -0.39 | -0.50 | 2.350 | 0.128 | 5.44 | 16.3 |
| 4.3 | 4.79 | 4.77 | 4.46 | -0.15 | -0.02 | 0.66 | 1.19 | 1.04 | 0.77 | 0.73 | -0.71 | -0.80 | 2.174 | 0.230 | 10.04 | 14.8 |
| 4.4 | 3.45 | 3.92 | 3.99 | -1.06 | 0.79 | 1.36 | 0.75 | 0.64 | 0.31 | 0.29 | -0.31 | -0.26 | 1.951 | 0.146 | 6.51 | 11.2 |
| 4.5 | 4.52 | 4.92 | 4.73 | -0.50 | 0.18 | 0.73 | 0.28 | 0.30 | 0.14 | 0.03 | -0.04 | 0.02 | 2.174 | 0.055 | 2.52 | 13.6 |
| 4.6 | 4.91 | 5.06 | 4.92 | -0.45 | 0.08 | 0.64 | 0.45 | 0.44 | 0.26 | -0.04 | -0.06 | 0.02 | 2.229 | 0.086 | 3.99 | 14.5 |
| 4.7 | 5.17 | 5.34 | 5.08 | -0.44 | -0.02 | 0.65 | 0.76 | 0.44 | 0.31 | -0.13 | -0.08 | 0.02 | 2.283 | 0.110 | 5.24 | 15.3 |
| 4.8 | 4.80 | 5.65 | 5.23 | -0.35 | 0.02 | 0.65 | 1.25 | 0.57 | 0.44 | -0.26 | -0.19 | 0.12 | 2.291 | 0.165 | 8.01 | 15.6 |
| 4.9 | 4.80 | 5.97 | 5.37 | -0.20 | 0.10 | 0.60 | 0.93 | 0.77 | 0.48 | -0.35 | -0.21 | 0.21 | 2.325 | 0.157 | 7.78 | 16.0 |
| 5.0 | 5.13 | 5.86 | 5.49 | 0.04 | 0.13 | 0.41 | 0.83 | 1.09 | 0.56 | -0.19 | -0.06 | 0.26 | 2.351 | 0.176 | 8.93 | 16.5 |
| 5.1 | 5.47 | 6.25 | 5.71 | -0.02 | 0.08 | 0.28 | 1.28 | 1.33 | 0.70 | -0.37 | -0.01 | 0.31 | 2.421 | 0.229 | 11.81 | 17.6 |
| 5.2 | 5.85 | 7.17 | 6.10 | 0.36 | -0.07 | 0.08 | 1.77 | 1.88 | 0.78 | -0.19 | 0.10 | -0.01 | 2.541 | 0.290 | 15.30 | 19.5 |
| 5.3 | 5.33 | 6.37 | 6.77 | 0.13 | -0.55 | 0.14 | 3.02 | 3.48 | 1.39 | -0.18 | 0.19 | 0.01 | 2.536 | 0.519 | 27.87 | 20.9 |
| 5.4 | 4.90 | 7.11 | 8.07 | 1.36 | -1.66 | -1.27 | 1.71 | 1.95 | 1.52 | -0.38 | -0.14 | 0.03 | 2.608 | 0.331 | 18.10 | 20.1 |
| 5.5 | 3.39 | 2.71 | 3.00 | -1.61 | 1.71 | 3.12 | 2.89 | 5.14 | 4.59 | 1.48 | -2.22 | -2.49 | 2.028 | 1.038 | 57.88 | 26.1 |
| 5.6 | 4.19 | 4.03 | 4.32 | -0.65 | 0.87 | 1.85 | 2.59 | 2.25 | 1.74 | -0.24 | -0.30 | 0.31 | 2.110 | 0.520 | 29.54 | 15.4 |
| 5.7 | 3.98 | 4.61 | 4.92 | -0.73 | 0.64 | 1.76 | 1.69 | 2.56 | 1.52 | -0.02 | -0.01 | 0.46 | 2.168 | 0.444 | 25.63 | 15.0 |
| 5.8 | 4.25 | 4.10 | 5.55 | -0.31 | 0.82 | 1.35 | 1.98 | 2.35 | 1.46 | -0.69 | -0.10 | 0.52 | 2.197 | 0.438 | 25.77 | 15.4 |
| 5.9 | 4.46 | 4.34 | 5.72 | 0.04 | 0.51 | 1.32 | 2.44 | 2.29 | 2.13 | -0.43 | 0.41 | 0.58 | 2.258 | 0.506 | 30.29 | 16.7 |
| 6.0 | 3.32 | 4.97 | 5.90 | 0.33 | -0.09 | 1.48 | 1.51 | 2.00 | 2.10 | -0.06 | 0.05 | 0.75 | 2.215 | 0.422 | 25.68 | 15.2 |
| 6.1 | 3.77 | 5.12 | 6.07 | -0.16 | 0.17 | 1.44 | 2.17 | 2.78 | 2.66 | 0.29 | -0.15 | 0.91 | 2.300 | 0.551 | 34.06 | 17.4 |
| 6.2 | 4.27 | 5.15 | 6.30 | -0.25 | 0.48 | 1.54 | 1.56 | 2.85 | 3.10 | -0.01 | -0.13 | 1.20 | 2.350 | 0.532 | 33.45 | 17.7 |
| 6.3 | 3.89 | 4.38 | 5.12 | -0.35 | 0.25 | 0.70 | 1.83 | 3.41 | 4.03 | -0.06 | 0.20 | 1.59 | 2.224 | 0.695 | 44.38 | 17.8 |
| 6.4 | 4.68 | 5.06 | 5.29 | -0.43 | 0.15 | 1.07 | 1.66 | 2.61 | 3.06 | -0.18 | 0.04 | 1.16 | 2.300 | 0.531 | 34.46 | 17.3 |
| 6.5 | 4.60 | 4.47 | 5.04 | -0.18 | 0.11 | 0.64 | 2.19 | 3.62 | 3.75 | -0.42 | -0.22 | 1.59 | 2.278 | 0.699 | 46.03 | 18.7 |
| 6.6 | 4.19 | 3.97 | 4.64 | -0.16 | 0.55 | 0.29 | 2.38 | 3.25 | 3.49 | -0.21 | -0.03 | 1.51 | 2.180 | 0.697 | 46.64 | 17.7 |
| 6.7 | 4.06 | 4.12 | 5.10 | -0.13 | 0.48 | 0.17 | 2.26 | 2.74 | 3.62 | -0.25 | -0.01 | 1.17 | 2.202 | 0.652 | 44.28 | 17.4 |
| 6.8 | 4.31 | 5.09 | 5.52 | -0.34 | 0.52 | 0.96 | 2.16 | 3.04 | 3.83 | -0.25 | 0.32 | 1.32 | 2.322 | 0.648 | 44.65 | 18.5 |
| 6.9 | 4.36 | 4.94 | 4.95 | -0.35 | 0.19 | 0.52 | 2.24 | 3.49 | 4.22 | -0.49 | 0.41 | 1.56 | 2.295 | 0.722 | 50.50 | 19.1 |
| 7.0 | 4.28 | 4.16 | 4.39 | 0.03 | 0.00 | 0.09 | 2.39 | 4.00 | 4.80 | -0.56 | 0.15 | 1.80 | 2.231 | 0.836 | 59.29 | 19.9 |
| 7.1 | 4.49 | 4.16 | 4.00 | 0.13 | 0.34 | -0.22 | 2.41 | 4.09 | 5.34 | -0.33 | 0.01 | 2.21 | 2.235 | 0.883 | 63.53 | 20.8 |
| 7.2 | 4.16 | 3.87 | 3.49 | 0.18 | 0.53 | -0.57 | 2.80 | 4.17 | 4.92 | -0.27 | 0.20 | 1.94 | 2.163 | 0.916 | 66.85 | 20.7 |
| 7.3 | 4.52 | 3.69 | 3.22 | 0.04 | 0.42 | -0.84 | 2.65 | 4.54 | 5.18 | -0.25 | 0.54 | 2.34 | 2.171 | 0.950 | 70.29 | 21.5 |
| 7.4 | 4.70 | 3.83 | 3.22 | 0.01 | 0.02 | -0.92 | 2.85 | 3.93 | 4.48 | -0.16 | 0.70 | 1.28 | 2.161 | 0.868 | 65.10 | 20.6 |
| 7.5 | 4.25 | 3.10 | 2.95 | 0.04 | -0.05 | -1.08 | 3.44 | 4.28 | 4.49 | -0.43 | 0.47 | 1.34 | 2.092 | 0.973 | 73.93 | 21.4 |
| 7.6 | 4.14 | 3.28 | 2.90 | 0.09 | 0.03 | -1.21 | 3.15 | 4.02 | 4.47 | -0.35 | 0.25 | 1.14 | 2.077 | 0.934 | 71.94 | 20.8 |
| 7.7 | 4.13 | 2.83 | 2.35 | 0.11 | -0.19 | -1.47 | 3.24 | 3.74 | 4.61 | -0.29 | 0.57 | 0.78 | 2.007 | 0.963 | 75.13 | 21.2 |
| 7.8 | 4.27 | 3.48 | 2.42 | 0.08 | -0.37 | -1.04 | 3.34 | 3.96 | 4.18 | -0.33 | 0.19 | 0.72 | 2.062 | 0.928 | 73.37 | 20.6 |
| 7.9 | 4.02 | 3.07 | 2.47 | 0.25 | -0.33 | -0.99 | 3.53 | 3.90 | 4.13 | -0.26 | 0.07 | 0.64 | 2.023 | 0.953 | 76.31 | 20.4 |
| 8.0 | 4.26 | 3.37 | 2.36 | 0.23 | -0.28 | -0.92 | 3.84 | 4.14 | 4.57 | -0.33 | 0.01 | 0.79 | 2.083 | 1.005 | 81.47 | 21.7 |
| 8.1 | 4.11 | 2.99 | 2.28 | 0.42 | -0.02 | -1.22 | 4.01 | 4.51 | 4.01 | -0.16 | -0.26 | 0.45 | 2.043 | 1.022 | 83.94 | 21.7 |
| 8.2 | 3.59 | 2.50 | 1.62 | 0.38 | 0.18 | -1.36 | 3.98 | 4.40 | 3.94 | -0.20 | -0.15 | 0.39 | 1.925 | 1.067 | 88.68 | 22.1 |
| 8.3 | 3.69 | 2.49 | 1.73 | 0.36 | 0.23 | -1.19 | 3.82 | 4.27 | 3.42 | -0.11 | 0.16 | 0.36 | 1.909 | 1.005 | 84.56 | 20.6 |
| 8.4 | 3.68 | 2.28 | 2.31 | 0.30 | 0.06 | -1.09 | 4.14 | 4.03 | 3.50 | 0.08 | 0.16 | 0.22 | 1.940 | 1.002 | 85.33 | 20.4 |
| 8.5 | 3.47 | 2.64 | 2.16 | 0.17 | -0.12 | -0.93 | 4.27 | 3.89 | 3.58 | 0.02 | 0.09 | -0.05 | 1.942 | 1.007 | 86.80 | 20.2 |
| 8.6 | 3.44 | 2.42 | 1.89 | 0.23 | -0.06 | -0.97 | 4.34 | 4.14 | 3.57 | 0.05 | 0.15 | -0.10 | 1.918 | 1.047 | 91.29 | 20.8 |
| 8.7 | 3.25 | 2.33 | 2.06 | 0.17 | -0.09 | -0.77 | 4.77 | 4.03 | 3.39 | 0.32 | 0.07 | -0.09 | 1.916 | 1.060 | 93.50 | 20.6 |
| 8.8 | 2.62 | 2.34 | 2.18 | -0.11 | -0.01 | -0.88 | 4.90 | 4.20 | 3.40 | 0.10 | 0.26 | -0.07 | 1.894 | 1.100 | 98.09 | 21.2 |
| 8.9 | 2.34 | 2.20 | 2.00 | -0.05 | -0.15 | -0.73 | 4.67 | 4.50 | 3.46 | 0.02 | 0.03 | -0.27 | 1.860 | 1.132 | 102.09 | 21.4 |
| 9.0 | 1.96 | 1.51 | 2.24 | 0.05 | -0.13 | -0.44 | 4.59 | 4.65 | 3.50 | -0.18 | 0.10 | -0.32 | 1.811 | 1.173 | 107.00 | 21.9 |
| 9.1 | 2.09 | 1.73 | 2.25 | 0.01 | 0.03 | -0.49 | 4.49 | 4.12 | 3.61 | -0.17 | -0.01 | -0.02 | 1.812 | 1.124 | 103.62 | 21.1 |
| 9.2 | 1.98 | 1.64 | 2.00 | 0.12 | -0.01 | -0.58 | 4.22 | 4.16 | 3.58 | -0.16 | 0.12 | -0.19 | 1.772 | 1.125 | 104.93 | 21.0 |
| 9.3 | 1.95 | 1.43 | 1.90 | 0.30 | -0.08 | -0.46 | 4.24 | 3.99 | 3.63 | -0.09 | 0.07 | -0.10 | 1.745 | 1.132 | 106.71 | 21.0 |
| 9.4 | 1.46 | 1.34 | 1.99 | 0.31 | -0.10 | -0.55 | 4.34 | 3.73 | 3.60 | 0.05 | 0.07 | -0.17 | 1.703 | 1.143 | 108.88 | 21.2 |
| 9.5 | 1.59 | 1.51 | 1.99 | 0.08 | -0.19 | -0.58 | 3.98 | 3.89 | 3.77 | 0.23 | 0.06 | -0.33 | 1.722 | 1.126 | 108.39 | 20.8 |
| 9.6 | 1.66 | 1.31 | 1.93 | 0.00 | -0.02 | -0.19 | 3.83 | 3.99 | 3.69 | -0.03 | -0.08 | -0.17 | 1.703 | 1.126 | 109.52 | 20.6 |
| 9.7 | 1.53 | 1.25 | 1.78 | 0.25 | -0.05 | -0.34 | 4.07 | 4.00 | 3.72 | 0.03 | 0.09 | -0.09 | 1.693 | 1.161 | 114.13 | 21.4 |
| 9.8 | 1.40 | 1.22 | 1.91 | 0.10 | -0.09 | -0.46 | 3.88 | 3.87 | 3.91 | 0.06 | 0.11 | -0.09 | 1.685 | 1.153 | 114.54 | 21.3 |
| 9.9 | 1.58 | 1.09 | 1.60 | 0.19 | -0.31 | -0.48 | 3.86 | 3.81 | 3.71 | 0.13 | 0.07 | -0.29 | 1.654 | 1.147 | 115.05 | 21.1 |
| 10.0 | 1.01 | 0.92 | 1.42 | 0.01 | -0.22 | -0.34 | 3.96 | 3.94 | 3.82 | 0.10 | -0.22 | -0.34 | 1.610 | 1.214 | 123.01 | 22.4 |
| 10.1 | 1.20 | 0.86 | 1.55 | 0.12 | 0.09 | -0.19 | 3.82 | 3.75 | 3.75 | 0.14 | -0.23 | -0.30 | 1.607 | 1.174 | 120.23 | 21.5 |
| 10.2 | 1.25 | 0.82 | 1.44 | -0.05 | 0.16 | -0.18 | 3.94 | 3.54 | 4.08 | 0.13 | 0.04 | -0.10 | 1.612 | 1.194 | 123.49 | 21.9 |
| 10.3 | 1.13 | 0.77 | 1.15 | -0.02 | -0.09 | -0.38 | 3.86 | 3.69 | 3.82 | 0.08 | -0.03 | -0.11 | 1.571 | 1.206 | 125.92 | 22.3 |
| 10.4 | 1.00 | 0.76 | 1.33 | -0.06 | -0.06 | -0.14 | 3.75 | 3.60 | 3.80 | 0.04 | -0.04 | -0.40 | 1.563 | 1.189 | 125.36 | 21.7 |
| 10.5 | 1.14 | 0.67 | 1.28 | -0.02 | 0.01 | -0.18 | 3.75 | 3.52 | 3.68 | 0.04 | -0.18 | -0.04 | 1.553 | 1.175 | 125.03 | 21.5 |
| 10.6 | 0.86 | 0.66 | 1.11 | -0.08 | 0.07 | -0.30 | 3.79 | 3.46 | 3.87 | -0.03 | -0.02 | -0.10 | 1.531 | 1.211 | 130.05 | 22.3 |
| 10.7 | 0.63 | 0.35 | 0.93 | -0.06 | 0.05 | -0.20 | 3.79 | 3.54 | 3.84 | -0.11 | 0.00 | -0.28 | 1.486 | 1.253 | 135.94 | 23.5 |
| 10.8 | 0.81 | 0.35 | 0.92 | 0.03 | 0.17 | -0.24 | 3.53 | 3.28 | 3.84 | -0.03 | -0.03 | -0.22 | 1.469 | 1.209 | 132.30 | 22.4 |
| 10.9 | 0.60 | 0.37 | 0.54 | 0.15 | 0.02 | -0.17 | 3.59 | 3.07 | 3.99 | -0.08 | 0.06 | -0.16 | 1.429 | 1.241 | 137.15 | 23.2 |
| 11.0 | 0.62 | 0.47 | 0.54 | -0.03 | 0.09 | -0.25 | 3.45 | 3.16 | 3.59 | -0.03 | 0.06 | -0.19 | 1.411 | 1.204 | 134.25 | 22.4 |
| 11.1 | 0.32 | 0.40 | 0.52 | 0.18 | 0.06 | -0.10 | 3.59 | 3.02 | 3.59 | -0.04 | -0.03 | -0.19 | 1.386 | 1.226 | 137.97 | 23.0 |
| 11.2 | 0.27 | 0.32 | 0.33 | 0.06 | 0.02 | -0.17 | 3.40 | 3.16 | 3.66 | 0.03 | 0.17 | -0.29 | 1.364 | 1.248 | 141.68 | 23.7 |
| 11.3 | 0.30 | 0.31 | 0.30 | 0.13 | 0.03 | -0.11 | 3.27 | 3.15 | 3.54 | -0.03 | 0.12 | -0.15 | 1.349 | 1.231 | 141.02 | 23.3 |
| 11.4 | 0.22 | 0.11 | 0.09 | 0.02 | -0.07 | -0.14 | 3.37 | 2.91 | 3.63 | 0.00 | 0.14 | -0.20 | 1.313 | 1.258 | 145.37 | 24.3 |
| 11.5 | 0.12 | 0.33 | 0.01 | 0.07 | -0.02 | -0.07 | 3.32 | 2.91 | 3.58 | 0.03 | 0.05 | -0.20 | 1.309 | 1.249 | 145.55 | 23.9 |
| 11.6 | -0.02 | 0.21 | -0.07 | -0.04 | -0.08 | -0.08 | 3.04 | 2.79 | 3.13 | 0.07 | 0.07 | -0.15 | 1.231 | 1.213 | 142.64 | 23.6 |
| 11.7 | -0.02 | 0.08 | 0.07 | -0.02 | -0.06 | -0.08 | 2.99 | 2.82 | 3.06 | -0.10 | 0.00 | -0.11 | 1.225 | 1.206 | 143.07 | 23.5 |
| 11.8 | -0.01 | 0.09 | -0.13 | 0.06 | -0.03 | -0.13 | 2.87 | 2.79 | 3.28 | -0.04 | 0.12 | -0.05 | 1.217 | 1.224 | 146.41 | 24.1 |
| 11.9 | 0.02 | 0.11 | -0.16 | 0.10 | -0.08 | -0.06 | 2.99 | 2.75 | 3.13 | -0.03 | 0.11 | -0.16 | 1.214 | 1.219 | 146.99 | 23.9 |
| 12.0 | -0.28 | -0.08 | -0.32 | 0.03 | -0.02 | -0.03 | 3.00 | 2.87 | 3.19 | 0.06 | 0.01 | -0.17 | 1.184 | 1.275 | 155.02 | 25.9 |
| 12.1 | -0.12 | 0.00 | -0.46 | 0.01 | -0.11 | -0.07 | 2.56 | 2.47 | 2.84 | 0.00 | 0.05 | -0.05 | 1.104 | 1.189 | 145.76 | 24.3 |
| 12.2 | -0.18 | 0.00 | -0.39 | 0.01 | 0.00 | -0.14 | 2.52 | 2.55 | 2.57 | -0.05 | 0.05 | -0.08 | 1.088 | 1.172 | 144.97 | 24.2 |
| 12.3 | -0.09 | -0.12 | -0.38 | 0.08 | -0.09 | -0.03 | 2.48 | 2.42 | 2.63 | -0.02 | 0.06 | -0.11 | 1.078 | 1.166 | 145.31 | 24.0 |
| 12.4 | -0.10 | 0.04 | -0.30 | 0.18 | -0.16 | -0.09 | 2.46 | 2.37 | 2.65 | -0.04 | 0.03 | -0.18 | 1.090 | 1.144 | 143.72 | 23.2 |
| 12.5 | -0.07 | 0.13 | -0.27 | 0.08 | -0.03 | -0.04 | 2.40 | 2.44 | 2.41 | 0.03 | 0.04 | -0.08 | 1.084 | 1.114 | 141.14 | 22.4 |
| 12.6 | -0.06 | -0.08 | -0.41 | 0.05 | -0.06 | -0.08 | 2.47 | 2.52 | 2.70 | 0.09 | 0.08 | -0.06 | 1.092 | 1.173 | 149.85 | 24.1 |
| 12.7 | -0.11 | -0.02 | -0.43 | 0.05 | -0.13 | -0.13 | 2.25 | 2.29 | 2.37 | 0.06 | -0.02 | -0.14 | 1.031 | 1.117 | 143.77 | 23.4 |
| 12.8 | -0.22 | -0.20 | -0.42 | 0.06 | -0.08 | -0.05 | 2.22 | 2.27 | 2.29 | 0.03 | -0.05 | -0.14 | 0.999 | 1.130 | 146.65 | 24.3 |
| 12.9 | -0.15 | -0.12 | -0.41 | 0.04 | -0.11 | -0.04 | 2.24 | 2.24 | 2.25 | 0.09 | -0.04 | -0.05 | 1.007 | 1.114 | 145.67 | 23.7 |
| 13.0 | -0.20 | -0.14 | -0.48 | 0.00 | -0.04 | -0.07 | 2.09 | 2.15 | 2.06 | 0.10 | -0.01 | -0.15 | 0.960 | 1.094 | 144.13 | 23.9 |
| 13.1 | -0.15 | -0.13 | -0.34 | -0.06 | -0.03 | 0.01 | 2.07 | 2.05 | 2.01 | 0.02 | -0.02 | -0.11 | 0.961 | 1.064 | 141.30 | 22.8 |
| 13.2 | -0.15 | -0.12 | -0.43 | -0.02 | -0.07 | -0.03 | 2.09 | 2.10 | 2.01 | -0.04 | -0.05 | -0.08 | 0.961 | 1.075 | 143.89 | 23.3 |
| 13.3 | -0.20 | -0.11 | -0.37 | 0.03 | -0.01 | 0.01 | 1.87 | 1.93 | 1.81 | 0.02 | 0.01 | -0.13 | 0.912 | 1.027 | 138.47 | 22.6 |
| 13.4 | -0.13 | -0.11 | -0.30 | 0.01 | -0.12 | -0.01 | 1.86 | 2.00 | 1.83 | -0.02 | 0.04 | -0.10 | 0.928 | 1.021 | 138.63 | 22.1 |
| 13.5 | -0.09 | -0.20 | -0.30 | 0.04 | -0.11 | 0.01 | 1.86 | 1.95 | 1.74 | 0.00 | -0.04 | -0.11 | 0.912 | 1.015 | 138.82 | 22.3 |
| 14.0 | -0.08 | -0.12 | -0.18 | 0.01 | -0.01 | 0.05 | 1.61 | 1.62 | 1.55 | 0.01 | -0.04 | -0.10 | 0.858 | 0.930 | 131.95 | 20.5 |
| 14.5 | -0.02 | -0.05 | -0.21 | -0.07 | 0.05 | 0.06 | 1.47 | 1.51 | 1.44 | 0.02 | -0.06 | 0.03 | 0.832 | 0.886 | 130.23 | 19.7 |
| 15.0 | 0.06 | -0.05 | 0.00 | 0.03 | 0.05 | -0.04 | 1.26 | 1.29 | 1.18 | -0.04 | 0.03 | 0.00 | 0.789 | 0.788 | 119.80 | 17.4 |
| 15.5 | 0.08 | 0.20 | 0.09 | -0.02 | -0.07 | -0.05 | 1.32 | 1.25 | 1.15 | -0.04 | 0.09 | -0.01 | 0.827 | 0.750 | 117.75 | 15.2 |
| 16.0 | 0.34 | 0.33 | 0.29 | 0.14 | -0.05 | -0.05 | 1.11 | 1.13 | 1.03 | -0.01 | -0.03 | -0.01 | 0.852 | 0.639 | 103.66 | 11.4 |
| 16.5 | 0.35 | 0.28 | 0.36 | 0.05 | -0.02 | -0.04 | 1.03 | 1.06 | 0.98 | -0.02 | -0.03 | -0.02 | 0.838 | 0.610 | 102.02 | 10.7 |
| 17.0 | 0.44 | 0.44 | 0.61 | 0.10 | -0.05 | -0.10 | 1.14 | 1.14 | 1.07 | 0.07 | -0.02 | -0.01 | 0.927 | 0.602 | 103.81 | 9.2 |
| 17.5 | 0.49 | 0.39 | 0.57 | -0.03 | -0.05 | -0.09 | 1.28 | 1.29 | 1.26 | 0.11 | -0.01 | -0.09 | 0.961 | 0.664 | 117.81 | 10.4 |
| 18.0 | 0.43 | 0.32 | 0.46 | 0.04 | -0.05 | -0.01 | 1.15 | 1.11 | 1.21 | 0.06 | -0.05 | -0.07 | 0.901 | 0.640 | 116.80 | 10.5 |
| 18.5 | 0.34 | 0.35 | 0.34 | 0.02 | 0.06 | -0.04 | 1.22 | 1.14 | 1.34 | 0.08 | -0.03 | -0.05 | 0.900 | 0.683 | 128.12 | 11.7 |
| 19.0 | 0.39 | 0.32 | 0.32 | 0.02 | 0.04 | -0.02 | 1.30 | 1.21 | 1.38 | -0.02 | 0.01 | -0.02 | 0.917 | 0.706 | 136.03 | 12.1 |
| 19.5 | 0.14 | 0.12 | 0.09 | -0.02 | 0.05 | -0.01 | 1.28 | 1.26 | 1.37 | 0.06 | 0.03 | 0.01 | 0.844 | 0.772 | 152.60 | 15.5 |
| 20.0 | 0.05 | -0.02 | -0.01 | -0.04 | -0.01 | -0.03 | 1.13 | 1.15 | 1.10 | -0.01 | 0.01 | -0.04 | 0.752 | 0.748 | 151.59 | 17.2 |
| 20.5 | -0.04 | 0.02 | -0.03 | -0.01 | -0.03 | -0.07 | 1.07 | 1.04 | 1.03 | -0.02 | -0.02 | -0.09 | 0.718 | 0.730 | 151.64 | 17.8 |
| 21.0 | -0.02 | 0.01 | -0.07 | 0.00 | -0.03 | -0.01 | 0.85 | 0.85 | 0.83 | 0.01 | 0.00 | -0.09 | 0.640 | 0.660 | 140.45 | 18.1 |
| 21.5 | -0.06 | 0.03 | -0.04 | -0.01 | 0.00 | 0.00 | 0.72 | 0.72 | 0.70 | -0.02 | 0.01 | -0.03 | 0.587 | 0.607 | 132.21 | 18.7 |
| 22.0 | 0.03 | 0.03 | 0.00 | -0.02 | 0.00 | 0.03 | 0.67 | 0.68 | 0.67 | 0.00 | 0.00 | -0.04 | 0.587 | 0.572 | 127.44 | 17.5 |
| 22.5 | 0.09 | 0.04 | 0.06 | -0.01 | -0.02 | 0.02 | 0.62 | 0.59 | 0.59 | -0.01 | 0.00 | -0.01 | 0.578 | 0.519 | 118.38 | 16.3 |
| 23.0 | 0.06 | 0.05 | 0.10 | 0.02 | -0.02 | -0.01 | 0.54 | 0.52 | 0.50 | 0.01 | 0.00 | -0.01 | 0.545 | 0.480 | 111.83 | 16.7 |
| 23.5 | 0.14 | 0.11 | 0.13 | 0.00 | 0.00 | -0.01 | 0.50 | 0.48 | 0.47 | 0.00 | 0.01 | -0.02 | 0.559 | 0.433 | 103.17 | 14.6 |
| 24.0 | 0.14 | 0.15 | 0.12 | 0.01 | 0.01 | 0.00 | 0.47 | 0.45 | 0.45 | 0.01 | 0.00 | -0.02 | 0.556 | 0.410 | 99.78 | 14.1 |
| 24.5 | 0.17 | 0.17 | 0.15 | 0.00 | 0.00 | 0.01 | 0.44 | 0.43 | 0.41 | 0.01 | -0.02 | -0.03 | 0.559 | 0.384 | 95.32 | 13.3 |

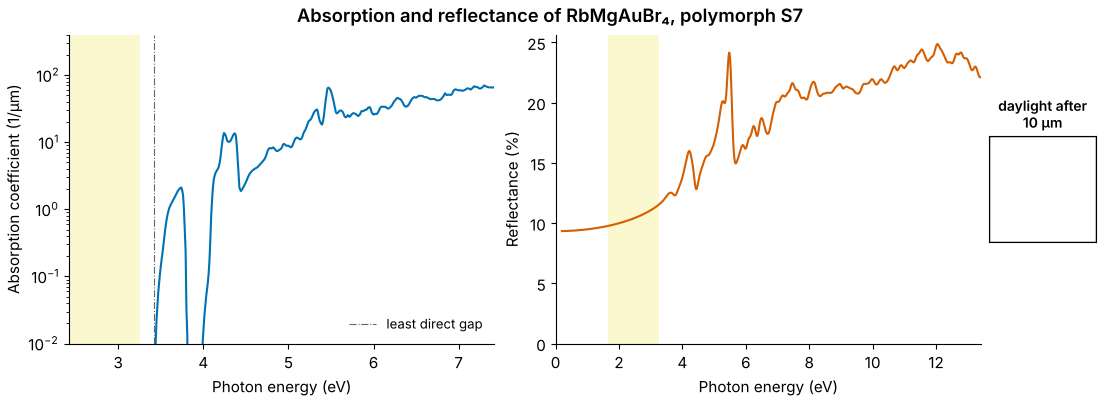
The absorption coefficient of the mean permittivity (left), and the reflectance face on as a mean over polarisations, smoothed by 0.05 eV (middle), moved up by 0.74 eV to HSE06's gap. Yellow marks the visible range. The square is the colour of daylight after 10 µm of the crystal, with no loss to reflection.

Daylight that has passed 10 µm of the crystal has the CIELAB coordinates L* 100, a* 0, b* 0, which is colourless. With no shift it has L* 100, a* -17, b* 36, which is yellow-green. Daylight and the eye are the CIE's standards, D65 and the observer of 1931. Excitons, which are left out, absorb below the gap, and so could colour it.

These are the most prominent peaks of the mean ε₂ between bands below 13 eV, after smoothing by 0.1 eV. The shares are those of the transitions within 0.25 eV of each, by the shells on which they start and end.

| Energy (eV) | ε₂ | Largest shares |
| --- | --- | --- |
| 4.30 | 0.87 | Au d → Br p 22%, Au d → Au s 13% and Au d → Au d 12% |
| 5.46 | 3.13 | Br p → Br p 16%, Au d → Br p 11% and Au d → Au p 10% |
| 8.90 | 4.19 | Br p → Br p 13%, Br p → Rb d 12% and Br p → Br d 11% |

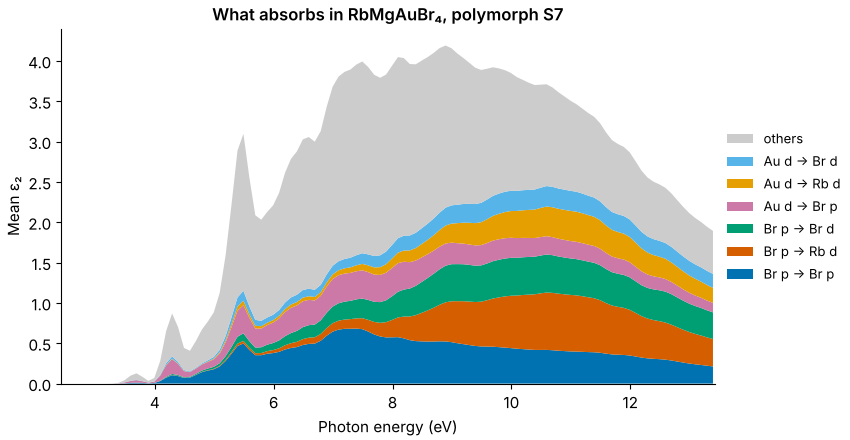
The mean ε₂, moved up by 0.74 eV to HSE06's gap, smoothed by 0.1 eV and split by the shells on which its transitions start and end. The shares are those at the coarser mesh's points, by the states' weights in the atoms' spheres.

#### Energy loss and films

A fast electron loses energy in proportion to −Im(1/ε), which peaks at a plasmon, where ε₁ passes through zero. A peak at which ε₁ stays far from zero comes from transitions between bands, and the main plasmon can lie above the range shown. Local fields, which are left out, move such peaks, and transitions above 30 eV count here only by their static part. The curve is highest near the end of its range, and isn't reliable there, since local fields can damp such a rise strongly and the calculated bands are running out.

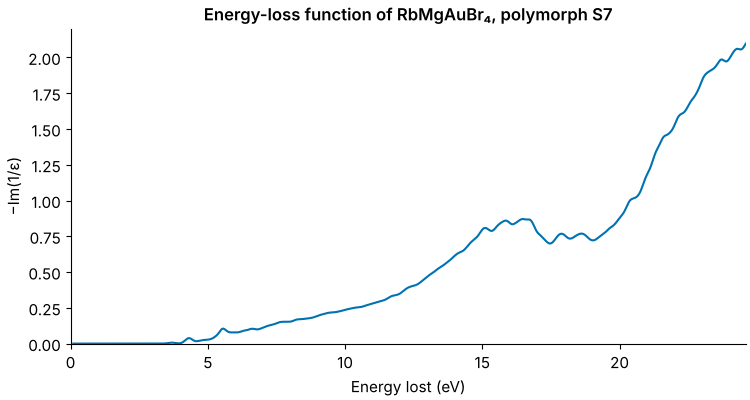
The loss function of the mean permittivity, as fast electrons would see it at small angles, moved up by 0.74 eV to HSE06's gap, smoothed by 0.1 eV.

A free-standing film of thickness d passes the share |(1 − r²) e^(iδ) / (1 − r² e^(2iδ))|² of the light, with r = (√ε − 1)/(√ε + 1) and δ = 2π √ε d/λ. The table gives it in %, for the mean permittivity.

| Wavelength (nm) | 50 nm | 200 nm | 1000 nm |
| --- | --- | --- | --- |
| 193 | 10.2 | 0.0 | 0.0 |
| 248 | 55.9 | 12.0 | 0.0 |
| 355 | 62.6 | 66.0 | 62.8 |
| 405 | 63.8 | 99.8 | 94.7 |
| 486 | 67.7 | 68.4 | 98.3 |
| 589 | 73.2 | 74.5 | 67.4 |
| 656 | 76.4 | 88.7 | 91.1 |
| 1064 | 88.4 | 77.6 | 69.0 |
| 1550 | 94.0 | 68.5 | 69.4 |
| 2500 | 97.6 | 76.9 | 68.7 |

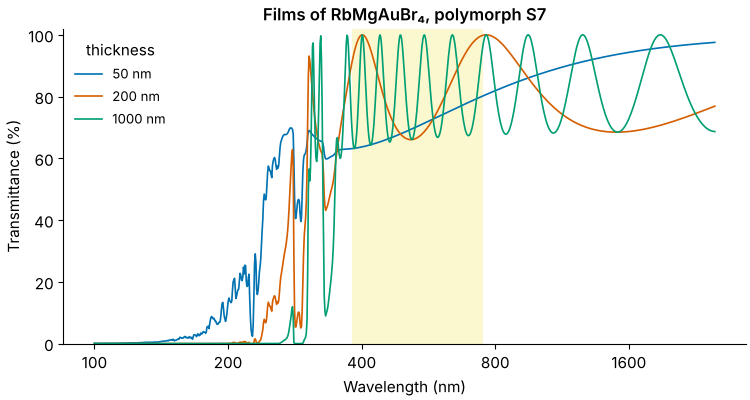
The transmittance of free-standing films of fine grains, with their interference fringes, moved up by 0.74 eV to HSE06's gap. Yellow marks the visible range.

#### Refractive index

Under the gap the principal indices are the roots of the tensor's eigenvalues, and the birefringence is the greatest less the least. The lattice's part, which lowers the index in the infrared, is left out.

| Wavelength (nm) | Least | Middle | Greatest | Mean | Birefringence |
| --- | --- | --- | --- | --- | --- |
| 405 | 1.963 | 1.981 | 2.067 | 2.004 | 0.103 |
| 486 | 1.921 | 1.932 | 2.020 | 1.958 | 0.099 |
| 589 | 1.895 | 1.903 | 1.991 | 1.930 | 0.096 |
| 656 | 1.885 | 1.893 | 1.980 | 1.919 | 0.094 |
| 1064 | 1.861 | 1.868 | 1.953 | 1.894 | 0.091 |
| 1550 | 1.854 | 1.861 | 1.944 | 1.886 | 0.091 |
| 2500 | 1.850 | 1.857 | 1.940 | 1.882 | 0.090 |
| 5000 | 1.848 | 1.855 | 1.938 | 1.880 | 0.090 |

The Abbe number is (n₅₈₉ − 1)/(n₄₈₆ − n₆₅₆) = 0.9297/0.03855 = 24. Infrared phonons and excitons, which are missing, would both lower it.

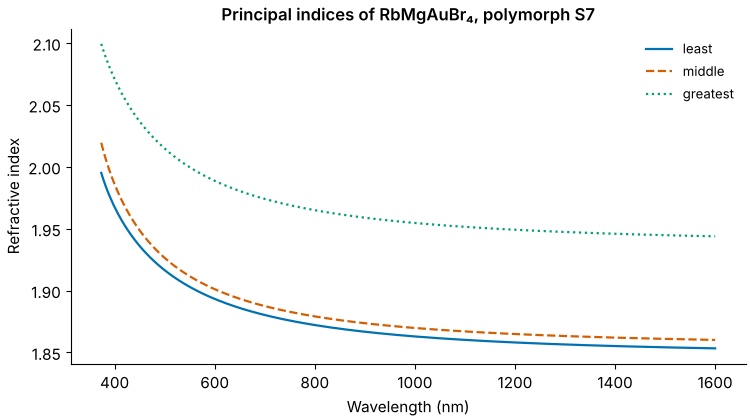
The three principal refractive indices where the crystal doesn't absorb by direct transitions, moved up by 0.74 eV to HSE06's gap. The lattice's part is left out.

Up to 2.57 eV the mean permittivity fits Sellmeier's form n² = 2.0809 + 1.4535 λ²/(λ² − 0.04039), with λ in µm, and misses by 1.0e-04 as a root mean square. From it come the group index, n − λ dn/dλ, and the dispersion of the group velocity, λ³/(2πc²) d²n/dλ². The lattice's part, which turns the dispersion negative in the infrared, is left out.

| Wavelength (nm) | Index | Group index | Dispersion (fs²/mm) |
| --- | --- | --- | --- |
| 486 | 1.958 | 2.143 | 593 |
| 589 | 1.930 | 2.043 | 406 |
| 656 | 1.920 | 2.006 | 339 |
| 1064 | 1.894 | 1.924 | 174 |
| 1550 | 1.887 | 1.900 | 113 |
| 2500 | 1.883 | 1.888 | 68 |

#### Excitons

The gap is indirect, so this is the exciton between the two band edges, and not the one that light makes directly. The band structure's run gave the edges' curvatures along x, y and z, as inverse masses in units of the free electron's: 0.525, 0.178, 0.157 for holes and 1.291, 1.942, 1.554 for electrons. Their means are 0.287 and 1.596, so the reduced mass is μ = 1/(0.287 + 1.596) = 0.531. With the electronic permittivity ε = 3.53, the hydrogen model binds an exciton by 13.606 eV × μ/ε² = 579 meV, at a radius of 0.529 Å × ε/μ = 3.5 Å. That radius is under 8 Å, the least at which the model is trusted here, so the number only says that the exciton is tightly bound.

#### As a solar absorber

A film of thickness d with a mirror behind it absorbs the share 1 − exp(−2αd) of each energy in the standard spectrum AM1.5G (ASTM G173, 1000 W/m²), which gives its short-circuit current J. Its dark current is taken as the emission of a perfect absorber with its gap of 3.2011 eV, without spin–orbit coupling, at 300 K: J₀ = 2πq (kT)³ (x² + 2x + 2) exp(−x)/(h³c²) = 7.14e-48 mA/cm², with q the electron's charge and x the gap over kT. So a weak edge lowers the current, and isn't allowed to raise the open-circuit voltage, V = kT ln(J/J₀ + 1)/q. The efficiency is the greatest power on the diode's curve, J × V × the fill factor, over the sunlight's. All the sunlight above the gap would give 1.1 mA/cm² and 2.8%, which is Shockley and Queisser's limit. Defects, reflection and transport are left out.

| Thickness (nm) | J (mA/cm²) | Share of the light above the gap (%) | V (V) | Fill factor | Efficiency (%) |
| --- | --- | --- | --- | --- | --- |
| 50 | 0.04 | 3 | 2.721 | 0.947 | 0.1 |
| 100 | 0.07 | 6 | 2.737 | 0.947 | 0.2 |
| 200 | 0.12 | 11 | 2.752 | 0.947 | 0.3 |
| 500 | 0.22 | 20 | 2.767 | 0.947 | 0.6 |
| 1000 | 0.29 | 27 | 2.774 | 0.948 | 0.8 |
| 2000 | 0.34 | 32 | 2.778 | 0.948 | 0.9 |
| 5000 | 0.39 | 37 | 2.782 | 0.948 | 1.0 |

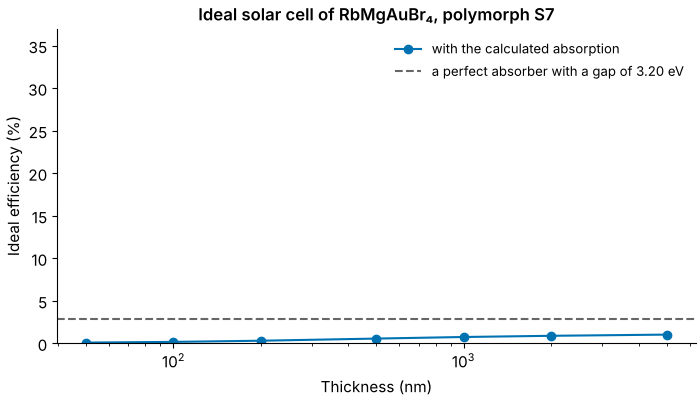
An ideal solar cell's efficiency against the film's thickness, with two passes of the light and a perfect absorber's dark current.

#### Error bars

Each value was found again from the coarser mesh's spectrum, and with the gap raised by its own error bar. Its error bar is the root of the sum of the two changes' squares. That covers the sampling of the Brillouin zone alone. The last column has each value with r²SCAN+rVV10's own gap, and so shows how much it hangs on the functional. Neither covers excitons, local fields or the lattice's motion.

|  | Finer mesh | Coarser mesh | Gap raised by its error bar | ± | With no shift |
| --- | --- | --- | --- | --- | --- |
| Mean electronic permittivity after the shift | 3.534 | 3.545 | 3.534 | 0.011 | 3.775 |
| Least principal permittivity | 3.413 | 3.429 | 3.412 | 0.017 | 3.638 |
| Greatest principal permittivity | 3.752 | 3.759 | 3.752 | 0.007 | 4.020 |
| Mean index at 589 nm | 1.9297 | 1.9332 | 1.9296 | 0.0035 | 2.0158 |
| Birefringence at 589 nm without local fields | 0.0957 | 0.0936 | 0.0957 | 0.0021 | 0.1054 |
| Abbe number | 24.1 | 23.8 | 24.1 | 0.3 | 15.7 |
| Energy at which absorption first reaches 1 per µm (eV) | 3.596 | 3.612 | 3.597 | 0.016 | 2.891 |
| Absorption 0.5 eV above the least direct gap (1/µm) | 0.00 | 0.00 | 0.00 | 0.00 | 0.00 |
| Absorption 1 eV above the least direct gap (1/µm) | 2.16 | 2.75 | 2.43 | 0.65 | 1.60 |
| Ideal solar efficiency of a 500 nm film (%) | 0.57 | 0.53 | 0.57 | 0.04 | 3.28 |
| Ideal solar efficiency of a 2 µm film (%) | 0.89 | 0.88 | 0.89 | 0.01 | 4.85 |
| Solar limit of a perfect absorber with the same gap (%) | 2.81 | 2.81 | 2.80 | 0.01 | 13.34 |
| Reflectance at 589 nm (%) | 10.07 | 10.12 | 10.07 | 0.05 | 11.35 |

The error bar of HSE06's gaps is the 0.0018 eV between its two meshes, and covers the mesh alone.

#### Limits

The least gap is 0.22 eV under the least direct one, and absorption between the two, which needs a phonon, is left out.

The shift rests on HSE06. Another hybrid can give another gap, which the error bars don't cover.

The exciton's radius is too small for the hydrogen model, so its binding is only a rough size.

Local fields differ between the axes, so they can change the birefringence by far more than its error bar here. A self-consistent response to a field includes them, and this spectrum doesn't.



Further known sources of error: the limited number of empty bands.

## Carrier masses of RbMgAuBr4 (S7)

The bands are VASP's, in r²SCAN, with a Hubbard U where the polymorph has one.

The values are those of state S7, which stands for the polymorph.

### The bands

The cell, in Å, is the one relaxed in r²SCAN+rVV10, with 28 atoms. Tensors below are in its Cartesian frame, directions in square brackets are the nearest short multiples of its vectors, within 8°, and k-points are fractions of its reciprocal vectors.

```
    6.7561    -0.0099    -0.0040
   -0.0170     9.8494     0.0246
   -0.4760    -3.3217    12.5786
```

The density was found in r²SCAN without spin–orbit coupling, in VASP, with plane waves to 500 eV on a 4×3×2 mesh. rVV10, which serves the forces, is left out.

VASP printed these iterations, with the energy, its change and the residuals:

```
       N       E                     dE             d eps       ncg     rms          rms(c)
DAV:   1    -0.530424094677E+03   -0.53042E+03   -0.56346E+00  5540   0.150E+01    0.931E+00
DAV:   2    -0.530433415287E+03   -0.93206E-02   -0.70905E-01  6570   0.369E+00    0.554E+00
DAV:   3    -0.530397639298E+03    0.35776E-01   -0.11481E-01  6740   0.191E+00    0.174E+00
DAV:   4    -0.530398441598E+03   -0.80230E-03   -0.71630E-02  6800   0.107E+00    0.554E-01
DAV:   5    -0.530396683445E+03    0.17582E-02   -0.16813E-02  7700   0.716E-01    0.645E-01
DAV:   6    -0.530396446662E+03    0.23678E-03   -0.43211E-03  6830   0.234E-01    0.598E-01
DAV:   7    -0.530396155689E+03    0.29097E-03   -0.58050E-04  5960   0.169E-01    0.306E-01
DAV:   8    -0.530396036961E+03    0.11873E-03   -0.53568E-04  5430   0.113E-01    0.194E-01
DAV:   9    -0.530395998405E+03    0.38556E-04   -0.32506E-04  4810   0.107E-01    0.744E-02
DAV:  10    -0.530396001597E+03   -0.31920E-05   -0.10576E-04  3250   0.674E-02    0.305E-02
DAV:  11    -0.530395999260E+03    0.23369E-05   -0.43865E-05  2660   0.642E-02
   1 F= -.53039600E+03 E0= -.53039600E+03  d E =-.824697E-15
```

Transport needs the bands' slopes within a few kT of each edge, which a uniform mesh smooths over where a valley is narrow. So the levels were found on a 6×4×4 mesh, and its spacing was then halved, up to three times, wherever a band bends sharply near an edge. That gave 84 distinct k-points, 52 of them on the uniform mesh. 8 valence and 4 conduction bands come within 1.2 eV of the edges, and BoltzTraP2 fitted each by a Fourier series that reaches 93 Å in real space. The density, the levels and the fit took 1401 s on 60 CPUs (AMD EPYC).

These are the levels in eV that VASP returned at those k-points, beginning with the nearest to either edge. V1 is the highest valence level and C1 the lowest conduction level.

| k | V3 | V2 | V1 | C1 | C2 | C3 |
| --- | --- | --- | --- | --- | --- | --- |
| (0.5, 0, 0) | 0.1520 | 0.3569 | 1.0095 | 3.9609 | 4.3630 | 4.4720 |
| (0, 0, 0) | 0.0912 | 0.2460 | 0.7907 | 3.5003 | 4.3594 | 4.4495 |
| (0.5, 0, 0.25) | 0.1310 | 0.3478 | 1.0022 | 3.9672 | 4.3689 | 4.4862 |
| (0.5, 0.25, 0) | 0.1231 | 0.3379 | 0.9970 | 3.9969 | 4.3873 | 4.4883 |
| (0.5, 0, 0.5) | 0.1048 | 0.3387 | 0.9949 | 3.9738 | 4.3745 | 4.5019 |
| (0.5, 0.25, 0.25) | 0.1078 | 0.3271 | 0.9913 | 4.0056 | 4.3916 | 4.5014 |
| (0.5, 0.25, −0.25) | 0.1399 | 0.3530 | 0.9909 | 3.9997 | 4.3839 | 4.4674 |
| (0, 0, 0.125) | 0.0921 | 0.2431 | 0.7908 | 3.5220 | 4.3538 | 4.4542 |
| (0.5, 0.25, 0.5) | 0.1238 | 0.3426 | 0.9852 | 4.0086 | 4.3879 | 4.4811 |
| (0.5, 0.5, 0) | 0.1017 | 0.3189 | 0.9849 | 4.0382 | 4.3939 | 4.5198 |
| (0.083, 0, 0) | 0.0907 | 0.2531 | 0.8101 | 3.5287 | 4.3695 | 4.4472 |
| (0.5, 0.5, 0.25) | 0.1045 | 0.3355 | 0.9804 | 4.0395 | 4.3901 | 4.4966 |
| (0.5, 0.5, 0.5) | 0.1147 | 0.3511 | 0.9760 | 4.0408 | 4.3851 | 4.4773 |
| (0, 0.125, −0.125) | 0.0962 | 0.2341 | 0.7889 | 3.5418 | 4.3570 | 4.4543 |
| (0.333, 0.25, 0) | 0.0899 | 0.3204 | 0.9652 | 3.8637 | 4.4215 | 4.5362 |
| (0.333, 0, 0) | 0.1269 | 0.3275 | 0.9638 | 3.8334 | 4.3837 | 4.4906 |
| (0.083, 0, −0.125) | 0.0948 | 0.2465 | 0.8101 | 3.5485 | 4.3700 | 4.4448 |
| (0.083, 0, 0.125) | 0.0875 | 0.2533 | 0.8094 | 3.5496 | 4.3572 | 4.4602 |
| (0.333, 0, 0.25) | 0.1319 | 0.3166 | 0.9595 | 3.8603 | 4.3730 | 4.5149 |
| (0.333, 0.25, 0.25) | 0.0708 | 0.3088 | 0.9585 | 3.8982 | 4.4122 | 4.5234 |
| (0.333, 0.25, −0.25) | 0.0960 | 0.3324 | 0.9562 | 3.8563 | 4.4222 | 4.5123 |
| (0, 0.125, 0) | 0.0943 | 0.2305 | 0.7883 | 3.5539 | 4.3704 | 4.4408 |
| (0.333, 0, −0.25) | 0.1062 | 0.3172 | 0.9557 | 3.8595 | 4.3754 | 4.5045 |
| (0.083, 0.125, −0.125) | 0.0892 | 0.2482 | 0.8096 | 3.5544 | 4.3804 | 4.4518 |
| (0.333, 0, 0.5) | 0.1112 | 0.3058 | 0.9515 | 3.8874 | 4.3673 | 4.5258 |
| (0.333, 0.25, 0.5) | 0.0768 | 0.3219 | 0.9495 | 3.8911 | 4.4128 | 4.5004 |
| (0.083, 0.125, 0) | 0.0846 | 0.2482 | 0.8096 | 3.5660 | 4.3873 | 4.4463 |
| (0.333, 0.5, 0) | 0.0841 | 0.2899 | 0.9401 | 3.9791 | 4.3524 | 4.5450 |
| (0, 0.125, −0.25) | 0.0990 | 0.2315 | 0.7887 | 3.5702 | 4.3421 | 4.4654 |
| (0.333, −0.25, 0) | 0.1101 | 0.2924 | 0.9373 | 3.9522 | 4.3170 | 4.5044 |
| (0.333, 0.5, −0.25) | 0.1039 | 0.2981 | 0.9363 | 3.9596 | 4.3530 | 4.5438 |
| (0.333, −0.25, −0.25) | 0.1151 | 0.2792 | 0.9346 | 3.9692 | 4.3186 | 4.5311 |
| (0.333, 0.5, 0.25) | 0.0824 | 0.3046 | 0.9339 | 3.9849 | 4.3461 | 4.5066 |
| (0.333, −0.25, 0.25) | 0.1380 | 0.3008 | 0.9339 | 3.9438 | 4.3113 | 4.4975 |
| (0, 0, 0.25) | 0.0941 | 0.2352 | 0.7908 | 3.5768 | 4.3405 | 4.4639 |
| (0.333, −0.25, 0.5) | 0.1415 | 0.2876 | 0.9314 | 3.9603 | 4.3137 | 4.5242 |
| (0.333, 0.5, 0.5) | 0.1064 | 0.3118 | 0.9300 | 3.9644 | 4.3456 | 4.5103 |
| (0.083, −0.125, 0.125) | 0.0968 | 0.2361 | 0.8048 | 3.5820 | 4.3494 | 4.4550 |
| (0.083, −0.125, 0) | 0.0986 | 0.2294 | 0.8047 | 3.5926 | 4.3698 | 4.4340 |
| (0.25, 0.125, −0.125) | 0.0899 | 0.3071 | 0.9163 | 3.7137 | 4.4303 | 4.4723 |
| (0.25, 0, 0) | 0.1106 | 0.3002 | 0.9141 | 3.7175 | 4.3956 | 4.4670 |
| (0.25, 0, −0.125) | 0.1080 | 0.2951 | 0.9116 | 3.7290 | 4.3985 | 4.4635 |
| (0.083, 0, −0.25) | 0.0949 | 0.2363 | 0.8096 | 3.5997 | 4.3553 | 4.4559 |
| (0, 0.125, 0.125) | 0.0914 | 0.2222 | 0.7871 | 3.6009 | 4.3685 | 4.4377 |
| (0.083, 0, 0.25) | 0.0910 | 0.2462 | 0.8085 | 3.6009 | 4.3431 | 4.4723 |
| (0.167, 0, 0) | 0.0980 | 0.2730 | 0.8577 | 3.6072 | 4.3911 | 4.4464 |
| (0.25, −0.125, 0) | 0.1147 | 0.2764 | 0.9009 | 3.7795 | 4.3559 | 4.4677 |
| (0.083, 0.125, 0.125) | 0.0825 | 0.2416 | 0.8077 | 3.6094 | 4.3778 | 4.4508 |
| (0.083, −0.125, 0.25) | 0.0966 | 0.2358 | 0.8047 | 3.6095 | 4.3331 | 4.4705 |
| (0.167, 0.125, −0.125) | 0.0851 | 0.2753 | 0.8584 | 3.6162 | 4.4205 | 4.4450 |
| (0.167, 0, −0.125) | 0.1017 | 0.2658 | 0.8566 | 3.6232 | 4.3981 | 4.4377 |
| (0.167, 0, 0.125) | 0.0944 | 0.2731 | 0.8570 | 3.6249 | 4.3722 | 4.4670 |
| (0, 0.125, −0.375) | 0.1023 | 0.2228 | 0.7879 | 3.6251 | 4.3314 | 4.4693 |
| (0.167, 0.125, 0) | 0.0776 | 0.2760 | 0.8601 | 3.6253 | 4.4177 | 4.4505 |
| (0.083, 0.125, −0.375) | 0.0959 | 0.2314 | 0.8053 | 3.6314 | 4.3505 | 4.4662 |
| (0, 0, 0.375) | 0.1000 | 0.2255 | 0.7909 | 3.6354 | 4.3268 | 4.4718 |
| (0, 0.25, −0.25) | 0.1051 | 0.2025 | 0.7818 | 3.6530 | 4.3265 | 4.4600 |
| (0.083, 0, −0.375) | 0.0980 | 0.2274 | 0.8088 | 3.6547 | 4.3378 | 4.4688 |
| (0.167, 0, 0.25) | 0.0999 | 0.2654 | 0.8548 | 3.6672 | 4.3573 | 4.4822 |
| (0.167, 0, −0.25) | 0.1019 | 0.2552 | 0.8544 | 3.6653 | 4.3779 | 4.4558 |
| (0.167, 0.25, 0) | 0.0704 | 0.2564 | 0.8544 | 3.7136 | 4.4214 | 4.4568 |
| (0.167, 0, 0.5) | 0.1131 | 0.2450 | 0.8516 | 3.7302 | 4.3466 | 4.4859 |
| (0, 0.125, 0.25) | 0.0950 | 0.2121 | 0.7862 | 3.6583 | 4.3504 | 4.4469 |
| (0, 0, 0.5) | 0.1049 | 0.2207 | 0.7910 | 3.6611 | 4.3207 | 4.4745 |
| (0.167, −0.125, 0) | 0.1048 | 0.2467 | 0.8481 | 3.6742 | 4.3683 | 4.4415 |
| (0.167, 0.25, −0.25) | 0.0805 | 0.2606 | 0.8477 | 3.6867 | 4.4010 | 4.4626 |
| (0.167, −0.125, 0.125) | 0.1024 | 0.2526 | 0.8476 | 3.6663 | 4.3480 | 4.4619 |
| (0.167, 0.25, 0.25) | 0.0832 | 0.2398 | 0.8472 | 3.7770 | 4.3959 | 4.4469 |
| (0.167, 0.25, 0.5) | 0.0880 | 0.2452 | 0.8407 | 3.7478 | 4.3804 | 4.4498 |
| (0.167, −0.25, 0) | 0.1003 | 0.2131 | 0.8380 | 3.8037 | 4.3232 | 4.4558 |
| (0.167, −0.25, −0.25) | 0.1151 | 0.1991 | 0.8378 | 3.8648 | 4.3086 | 4.4739 |
| (0.167, 0.5, 0) | 0.0887 | 0.2061 | 0.8371 | 3.9397 | 4.2825 | 4.4874 |
| (0.167, −0.25, 0.5) | 0.1049 | 0.2108 | 0.8357 | 3.8333 | 4.2855 | 4.4900 |
| (0.167, −0.25, 0.25) | 0.1063 | 0.2226 | 0.8356 | 3.7758 | 4.2924 | 4.4764 |
| (0.167, 0.5, −0.25) | 0.0886 | 0.2076 | 0.8338 | 3.9010 | 4.2749 | 4.5006 |
| (0.167, 0.5, 0.25) | 0.0949 | 0.2115 | 0.8303 | 3.9267 | 4.2606 | 4.4619 |
| (0.167, 0.5, 0.5) | 0.0947 | 0.2120 | 0.8269 | 3.8891 | 4.2502 | 4.4793 |
| (0.083, −0.125, −0.25) | 0.1021 | 0.2097 | 0.8042 | 3.6914 | 4.3540 | 4.4415 |
| (0, 0.25, 0) | 0.0993 | 0.1925 | 0.7834 | 3.6916 | 4.3692 | 4.4284 |
| (0, 0.25, 0.5) | 0.1060 | 0.1898 | 0.7782 | 3.7301 | 4.3138 | 4.4532 |
| (0, 0.25, 0.25) | 0.1059 | 0.1759 | 0.7795 | 3.7739 | 4.3475 | 4.4254 |
| (0, 0.5, 0) | 0.1064 | 0.1392 | 0.7784 | 3.9468 | 4.2397 | 4.4561 |
| (0, 0.5, 0.25) | 0.1057 | 0.1443 | 0.7739 | 3.9087 | 4.2159 | 4.4595 |
| (0, 0.5, 0.5) | 0.1031 | 0.1512 | 0.7694 | 3.8748 | 4.1890 | 4.4646 |

BoltzTraP2 returned 1.0094 eV for the valence band's top and 3.5003 eV for the conduction band's bottom. Their difference is a gap of 2.491 eV, against 2.460 eV in the run that relaxed the cell, which had rVV10 and other settings. A semilocal gap is too narrow, and a hybrid functional widens it by mixing in exact exchange. In separate runs in our DFT code, the dielectric-dependent hybrid of r²SCAN made this state's gap 1.990 eV wider than r²SCAN did, so for transport the two sides were moved that much further apart. That matters only for carriers that heat excites across it, and leaves the masses as they are.

A series can swing between its points, so 40 further k-points beside the edges were calculated and kept out of the fit:

| k | V1 calculated | V1 fitted | C1 calculated | C1 fitted |
| --- | --- | --- | --- | --- |
| (0.012, −0.007, 0.011) | 0.7911 | 0.7911 | 3.5012 | 3.5012 |
| (0.009, 0.039, −0.028) | 0.7909 | 0.7908 | 3.5043 | 3.5044 |
| (−0.032, 0.024, 0.071) | 0.7934 | 0.7934 | 3.5183 | 3.5182 |
| (−0.059, 0.102, −0.057) | 0.7975 | 0.7975 | 3.5500 | 3.5500 |
| (0.012, −0.007, 0.261) | 0.7912 | 0.7911 | 3.5801 | 3.5802 |
| (0.009, 0.039, 0.222) | 0.7901 | 0.7901 | 3.5817 | 3.5818 |
| (−0.032, 0.024, 0.321) | 0.7935 | 0.7934 | 3.6261 | 3.6262 |
| (−0.059, 0.102, 0.193) | 0.7969 | 0.7969 | 3.6320 | 3.6321 |
| (0.012, −0.007, −0.489) | 0.7913 | 0.7913 | 3.6617 | 3.6616 |
| (0.009, 0.039, 0.472) | 0.7906 | 0.7907 | 3.6638 | 3.6632 |
| (−0.032, 0.024, −0.429) | 0.7935 | 0.7934 | 3.6526 | 3.6523 |
| (−0.059, 0.102, 0.443) | 0.7971 | 0.7968 | 3.6989 | 3.6972 |
| (0.012, 0.243, −0.239) | 0.7830 | 0.7831 | 3.6417 | 3.6414 |
| (0.009, 0.289, −0.278) | 0.7794 | 0.7795 | 3.6928 | 3.6961 |
| (−0.032, 0.274, −0.179) | 0.7832 | 0.7830 | 3.6917 | 3.6940 |
| (−0.059, 0.352, −0.307) | 0.7826 | 0.7824 | 3.7929 | 3.7969 |
| (0.178, −0.007, 0.011) | 0.8652 | 0.8652 | 3.6232 | 3.6231 |
| (0.175, 0.039, −0.028) | 0.8652 | 0.8652 | 3.6126 | 3.6130 |
| (0.135, 0.024, 0.071) | 0.8379 | 0.8379 | 3.5796 | 3.5798 |
| (0.108, 0.102, −0.057) | 0.8229 | 0.8229 | 3.5589 | 3.5592 |
| (−0.488, −0.007, 0.011) | 1.0093 | 1.0093 | 3.9601 | 3.9600 |
| (−0.491, 0.039, −0.028) | 1.0087 | 1.0086 | 3.9622 | 3.9620 |
| (0.468, 0.024, 0.071) | 1.0077 | 1.0076 | 3.9553 | 3.9552 |
| (0.441, 0.102, −0.057) | 1.0041 | 1.0039 | 3.9403 | 3.9398 |
| (−0.488, −0.007, 0.261) | 1.0013 | 1.0013 | 3.9670 | 3.9668 |
| (−0.491, 0.039, 0.222) | 1.0027 | 1.0026 | 3.9676 | 3.9678 |
| (0.468, 0.024, 0.321) | 0.9982 | 0.9982 | 3.9655 | 3.9659 |
| (0.441, 0.102, 0.193) | 1.0010 | 1.0007 | 3.9502 | 3.9500 |
| (−0.488, −0.007, −0.489) | 0.9948 | 0.9947 | 3.9733 | 3.9732 |
| (−0.491, 0.039, 0.472) | 0.9944 | 0.9944 | 3.9750 | 3.9752 |
| (0.468, 0.024, −0.429) | 0.9940 | 0.9940 | 3.9690 | 3.9688 |
| (0.441, 0.102, 0.443) | 0.9908 | 0.9909 | 3.9627 | 3.9617 |
| (−0.488, 0.243, 0.011) | 0.9960 | 0.9959 | 3.9983 | 3.9985 |
| (−0.491, 0.289, −0.028) | 0.9928 | 0.9929 | 4.0083 | 4.0085 |
| (0.468, 0.274, 0.071) | 0.9966 | 0.9965 | 3.9926 | 3.9923 |
| (0.441, 0.352, −0.057) | 0.9888 | 0.9887 | 3.9926 | 3.9928 |
| (−0.488, 0.243, 0.261) | 0.9899 | 0.9899 | 4.0061 | 4.0067 |
| (−0.491, 0.289, 0.222) | 0.9886 | 0.9886 | 4.0152 | 4.0153 |
| (0.468, 0.274, 0.321) | 0.9884 | 0.9884 | 4.0047 | 4.0034 |
| (0.441, 0.352, 0.193) | 0.9854 | 0.9853 | 4.0071 | 4.0061 |

Over all the bands, weighted by how near each level is to its edge, the root mean square miss is 0.4 meV. The series doesn't overshoot the calculated edges.

### Valleys and band edges

A valley is a minimum of a band's distance from the gap. Minima with a barrier of under 15 meV between them count as one valley, which is placed at a point of symmetry if it holds one, and its depth is that of its lowest point. These lie within 0.3 eV of their edge. Copies are those that symmetry makes, less any that are joined in that way, and more copies or bands hold more carriers at the same energy.

| Carriers | k | Depth (eV) | Copies | Bands |
| --- | --- | --- | --- | --- |
| holes | (0.5, 0, 0) | 0.000 | 1 | 1 |
| electrons | (0, 0, 0) | 0.000 | 1 | 1 |

The highest valence band is 0.24 eV wide among the calculated points, and the lowest conduction band 0.54 eV.

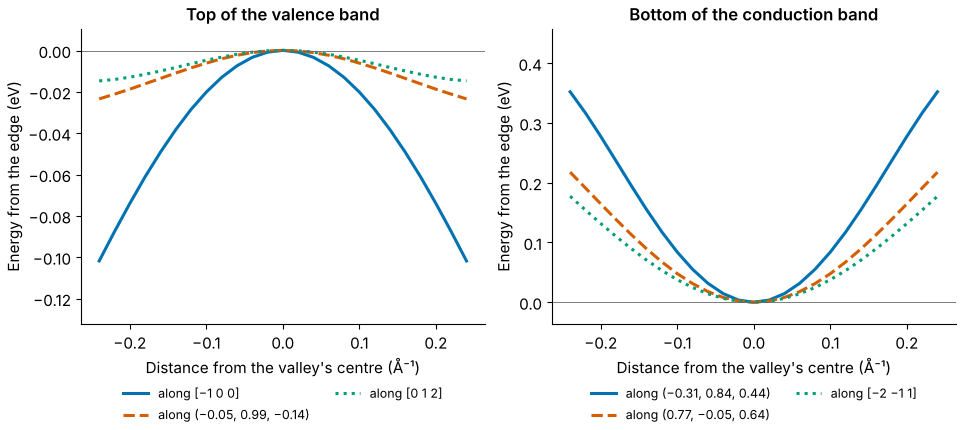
The interpolated bands of RbMgAuBr4 (S7) near each edge, in r²SCAN, along the three principal axes of that side's conductivity. Thick lines are the band at the edge, and thin ones any of the next three that come into view. The two panels have their own scales.

The band at the holes' edge, in eV from that edge, through k = (0.5, 0, 0):

| Distance (Å⁻¹) | Along [−1 0 0] | Along (−0.05, 0.99, −0.14) | Along [0 1 2] |
| --- | --- | --- | --- |
| −0.24 | −0.1018 | −0.0234 | −0.0147 |
| −0.22 | −0.0876 | −0.0211 | −0.0140 |
| −0.20 | −0.0740 | −0.0187 | −0.0129 |
| −0.18 | −0.0611 | −0.0161 | −0.0115 |
| −0.16 | −0.0492 | −0.0135 | −0.0099 |
| −0.14 | −0.0383 | −0.0109 | −0.0082 |
| −0.12 | −0.0285 | −0.0084 | −0.0064 |
| −0.10 | −0.0201 | −0.0061 | −0.0047 |
| −0.08 | −0.0130 | −0.0040 | −0.0032 |
| −0.06 | −0.0074 | −0.0023 | −0.0018 |
| −0.04 | −0.0033 | −0.0010 | −0.0008 |
| −0.02 | −0.0008 | −0.0002 | −0.0001 |
| 0.00 | 0.0001 | 0.0001 | 0.0001 |
| 0.02 | −0.0008 | −0.0002 | −0.0001 |
| 0.04 | −0.0033 | −0.0010 | −0.0008 |
| 0.06 | −0.0074 | −0.0023 | −0.0018 |
| 0.08 | −0.0130 | −0.0040 | −0.0032 |
| 0.10 | −0.0201 | −0.0061 | −0.0047 |
| 0.12 | −0.0285 | −0.0084 | −0.0064 |
| 0.14 | −0.0383 | −0.0109 | −0.0082 |
| 0.16 | −0.0492 | −0.0135 | −0.0099 |
| 0.18 | −0.0611 | −0.0161 | −0.0115 |
| 0.20 | −0.0740 | −0.0187 | −0.0129 |
| 0.22 | −0.0876 | −0.0211 | −0.0140 |
| 0.24 | −0.1018 | −0.0234 | −0.0147 |

Its rise is its mean move away from the gap at ±0.04 Å⁻¹, and a parabola has m/mₑ = 3.81 eV Å² × k² over that rise. These masses are the fitted series' at this one point, and the next section's average over all the warm carriers.

| Along | Rise (meV) | Mass (mₑ) |
| --- | --- | --- |
| [−1 0 0] | 3.40 | 1.8 |
| (−0.05, 0.99, −0.14) | 1.10 | 5.5 |
| [0 1 2] | 0.90 | 6.8 |

The band at the electrons' edge, in eV from that edge, through k = (0, 0, 0):

| Distance (Å⁻¹) | Along (−0.31, 0.84, 0.44) | Along (0.77, −0.05, 0.64) | Along [−2 −1 1] |
| --- | --- | --- | --- |
| −0.24 | 0.3523 | 0.2177 | 0.1774 |
| −0.22 | 0.3168 | 0.1912 | 0.1542 |
| −0.20 | 0.2776 | 0.1646 | 0.1317 |
| −0.18 | 0.2364 | 0.1384 | 0.1101 |
| −0.16 | 0.1949 | 0.1131 | 0.0896 |
| −0.14 | 0.1548 | 0.0892 | 0.0704 |
| −0.12 | 0.1174 | 0.0673 | 0.0530 |
| −0.10 | 0.0839 | 0.0478 | 0.0377 |
| −0.08 | 0.0551 | 0.0312 | 0.0246 |
| −0.06 | 0.0317 | 0.0178 | 0.0141 |
| −0.04 | 0.0144 | 0.0080 | 0.0064 |
| −0.02 | 0.0036 | 0.0020 | 0.0016 |
| 0.00 | 0.0000 | 0.0000 | 0.0000 |
| 0.02 | 0.0036 | 0.0020 | 0.0016 |
| 0.04 | 0.0144 | 0.0080 | 0.0064 |
| 0.06 | 0.0317 | 0.0178 | 0.0141 |
| 0.08 | 0.0551 | 0.0312 | 0.0246 |
| 0.10 | 0.0839 | 0.0478 | 0.0377 |
| 0.12 | 0.1174 | 0.0673 | 0.0530 |
| 0.14 | 0.1548 | 0.0892 | 0.0704 |
| 0.16 | 0.1949 | 0.1131 | 0.0896 |
| 0.18 | 0.2364 | 0.1384 | 0.1101 |
| 0.20 | 0.2776 | 0.1646 | 0.1317 |
| 0.22 | 0.3168 | 0.1912 | 0.1542 |
| 0.24 | 0.3523 | 0.2177 | 0.1774 |

Its rises and masses are found in the same way.

| Along | Rise (meV) | Mass (mₑ) |
| --- | --- | --- |
| (−0.31, 0.84, 0.44) | 14.40 | 0.42 |
| (0.77, −0.05, 0.64) | 8.00 | 0.76 |
| [−2 −1 1] | 6.40 | 0.95 |

### Effective masses

The mass that counts for conduction averages over every valley and band that the carriers occupy. With one time τ between collisions, σ = ne²τ/m, so the calculated σ/τ and n give the tensor 1/m without any knowledge of τ.

For holes at 300 K, BoltzTraP2 returned these densities and conductivities, with σ/τ in 10¹⁶ S/(m s):

| Fermi level into the band (eV) | Holes per cm³ | xx | xy | xz | yy | yz | zz |
| --- | --- | --- | --- | --- | --- | --- | --- |
| −0.260 | 1.22×10¹⁶ | 0.0164 | 0.0007 | 0.0000 | 0.0015 | −0.0001 | 0.0005 |
| −0.240 | 2.64×10¹⁶ | 0.0356 | 0.0015 | 0.0000 | 0.0032 | −0.0003 | 0.0012 |
| −0.220 | 5.73×10¹⁶ | 0.0771 | 0.0033 | 0.0001 | 0.0068 | −0.0006 | 0.0025 |
| −0.200 | 1.24×10¹⁷ | 0.1672 | 0.0071 | 0.0002 | 0.0148 | −0.0013 | 0.0055 |
| −0.180 | 2.69×10¹⁷ | 0.3623 | 0.0154 | 0.0003 | 0.0321 | −0.0028 | 0.0119 |
| −0.160 | 5.83×10¹⁷ | 0.7850 | 0.0333 | 0.0007 | 0.0695 | −0.0060 | 0.0257 |
| −0.140 | 1.26×10¹⁸ | 1.6997 | 0.0720 | 0.0016 | 0.1503 | −0.0131 | 0.0556 |
| −0.120 | 2.73×10¹⁸ | 3.6759 | 0.1553 | 0.0033 | 0.3246 | −0.0282 | 0.1200 |
| −0.100 | 5.89×10¹⁸ | 7.9284 | 0.3329 | 0.0070 | 0.6979 | −0.0605 | 0.2575 |
| −0.080 | 1.26×10¹⁹ | 17.0036 | 0.7053 | 0.0144 | 1.4870 | −0.1282 | 0.5464 |
| −0.060 | 2.68×10¹⁹ | 36.0355 | 1.4562 | 0.0275 | 3.1082 | −0.2652 | 1.1327 |
| −0.040 | 5.57×10¹⁹ | 74.5619 | 2.8545 | 0.0448 | 6.2525 | −0.5219 | 2.2405 |

Between those rows, the 1.0×10¹⁷ holes per cm³ of a net doping of 10¹⁷ have this σ/τ, in the same unit:

```
    0.134641     0.005714     0.000124
    0.005714     0.011919    -0.001038
    0.000124    -0.001038     0.004413
```

Dividing by ne²/mₑ = 0.2818, also in that unit, gives 1/m in 1/mₑ:

```
    0.47780     0.02028     0.00044
    0.02028     0.04230    -0.00368
    0.00044    -0.00368     0.01566
```

Its principal masses are 2.1 along [1 0 0], 24 along (−0.05, 0.99, −0.14) and over 30 along [0 1 2]. The conductivity mass of grains side by side is their harmonic mean, 5.60 mₑ. The Fermi level lies 0.206 eV from the edge, inside the gap, where one parabolic band of free electrons would hold 8.82×10¹⁵ per cm³. The density-of-states mass is therefore (1.00×10¹⁷/8.82×10¹⁵)^(2/3) = 5.05 mₑ.

With four different tenths of the k-points left out of the fit, though never the two at the edges, the conductivity mass is 5.631, 5.600, 5.601 and 5.609. Its largest change, 0.031 mₑ, is taken as the error from the sampling.

For electrons at 300 K, BoltzTraP2 returned these densities and conductivities, with σ/τ in 10¹⁶ S/(m s):

| Fermi level into the band (eV) | Electrons per cm³ | xx | xy | xz | yy | yz | zz |
| --- | --- | --- | --- | --- | --- | --- | --- |
| −0.190 | 1.01×10¹⁶ | 0.0321 | −0.0090 | −0.0010 | 0.0485 | 0.0121 | 0.0341 |
| −0.170 | 2.20×10¹⁶ | 0.0696 | −0.0195 | −0.0023 | 0.1050 | 0.0263 | 0.0739 |
| −0.150 | 4.76×10¹⁶ | 0.1509 | −0.0422 | −0.0049 | 0.2275 | 0.0570 | 0.1600 |
| −0.130 | 1.03×10¹⁷ | 0.3266 | −0.0914 | −0.0107 | 0.4926 | 0.1234 | 0.3464 |
| −0.110 | 2.23×10¹⁷ | 0.7061 | −0.1977 | −0.0231 | 1.0650 | 0.2667 | 0.7487 |
| −0.090 | 4.81×10¹⁷ | 1.5218 | −0.4262 | −0.0497 | 2.2954 | 0.5746 | 1.6128 |
| −0.070 | 1.03×10¹⁸ | 3.2589 | −0.9135 | −0.1064 | 4.9151 | 1.2291 | 3.4502 |
| −0.050 | 2.18×10¹⁸ | 6.8873 | −1.9340 | −0.2248 | 10.3864 | 2.5919 | 7.2759 |
| −0.030 | 4.50×10¹⁸ | 14.1891 | −3.9986 | −0.4628 | 21.3938 | 5.3162 | 14.9245 |
| −0.010 | 8.93×10¹⁸ | 27.9634 | −7.9322 | −0.9110 | 42.1511 | 10.3876 | 29.1660 |
| +0.010 | 1.66×10¹⁹ | 51.5862 | −14.7942 | −1.6763 | 77.7445 | 18.8725 | 53.0042 |
| +0.030 | 2.87×10¹⁹ | 87.7596 | −25.5765 | −2.8385 | 132.2960 | 31.3224 | 88.0065 |
| +0.050 | 4.59×10¹⁹ | 137.5070 | −40.9227 | −4.4081 | 207.5430 | 47.3094 | 132.9850 |
| +0.070 | 6.85×10¹⁹ | 200.4140 | −61.1191 | −6.3134 | 303.2150 | 65.5115 | 184.1890 |
| +0.090 | 9.70×10¹⁹ | 275.5440 | −86.2512 | −8.4107 | 418.2840 | 84.0856 | 236.3050 |

Between those rows, the 1.0×10¹⁷ electrons per cm³ of a net doping of 10¹⁷ have this σ/τ, in the same unit:

```
    0.3168    -0.0887    -0.0103
   -0.0887     0.4779     0.1197
   -0.0103     0.1197     0.3360
```

Dividing by ne²/mₑ = 0.2818, also in that unit, gives 1/m in 1/mₑ:

```
    1.124    -0.315    -0.037
   -0.315     1.696     0.425
   -0.037     0.425     1.192
```

Its principal masses are 0.49 along (−0.31, 0.84, 0.44), 0.90 along (0.77, −0.05, 0.64) and 1.2 along [−2 −1 1]. The conductivity mass of grains side by side is their harmonic mean, 0.748 mₑ. The Fermi level lies 0.131 eV from the edge, inside the gap, where one parabolic band of free electrons would hold 1.59×10¹⁷ per cm³. The density-of-states mass is therefore (1.00×10¹⁷/1.59×10¹⁷)^(2/3) = 0.734 mₑ.

With four different tenths of the k-points left out of the fit, though never the two at the edges, the conductivity mass is 0.7481, 0.7487, 0.7440 and 0.7469. Its largest change, 0.0036 mₑ, is taken as the error from the sampling. BoltzTraP2's four fits and sums, for both carriers, took 7 s on 4 CPUs (AMD EPYC).

Hotter carriers reach further from the edge, where a band is no longer a parabola and other valleys begin:

| Carriers | T (K) | Lightest | Middle | Heaviest | Conductivity mass | Density-of-states mass |
| --- | --- | --- | --- | --- | --- | --- |
| holes | 300 | 2.09 | 23.9 | over 30 | 5.60 | 5.05 |
| holes | 600 | 2.49 | over 30 | over 30 | 6.96 | 3.97 |
| holes | 900 | 3.07 | over 30 | over 30 | 8.67 | 3.32 |
| electrons | 300 | 0.492 | 0.897 | 1.16 | 0.748 | 0.734 |
| electrons | 600 | 0.593 | 1.14 | 1.51 | 0.929 | 0.812 |
| electrons | 900 | 0.730 | 1.41 | 2.16 | 1.18 | 0.882 |

### The undoped crystal

A band holds carriers as N = 2(m kT/2πħ²)^(3/2) levels at its edge would, with m the density-of-states mass above. Heat then excites nᵢ = √(N_c N_v) exp(−E_g/2kT) of each kind. The gap is 2.491 + 1.990 = 4.481 eV, with the correction from the dielectric-dependent hybrid of r²SCAN, and is kept at its value for atoms at rest. Hybrids differ in how much exact exchange they mix in, and so in the gap. In the calculation of this polymorph's optics, HSE06 widens it by 3.201 − 2.460 = 0.741 eV. That would multiply nᵢ at 300 K by exp((1.990 − 0.741) eV/2kT), which is about 3.1×10¹⁰, and shows how uncertain nᵢ is.

| T (K) | N_c (per cm³) | N_v (per cm³) | E_g/2kT | nᵢ (per cm³) | Fermi level above the valence top (eV) |
| --- | --- | --- | --- | --- | --- |
| 300 | 1.58×10¹⁹ | 2.84×10²⁰ | 86.66 | 1.54×10⁻¹⁸ | 2.278 |
| 600 | 5.19×10¹⁹ | 5.61×10²⁰ | 43.33 | 25.9 | 2.302 |
| 900 | 1.08×10²⁰ | 7.88×10²⁰ | 28.89 | 8.30×10⁷ | 2.317 |

### The Hall effect

With one kind of carrier alone, a Hall measurement gives n/r in place of the carriers' density n. With one time between collisions, the factor r is 1 for a single parabolic band, and departs from it where bands are warped or where light and heavy carriers conduct together. The sums were taken on a mesh of 75×55×45. For each carrier, S is the sum of v²(−∂f/∂E) along an axis, in 1/mₑ, and A is that of the slopes times the band's curvature in the plane of two axes, in 1/mₑ². For a field along axis 3, r₃ = A₁₂/(S₁S₂), and likewise for the others. None is given where the carriers would have to move along an axis with a mass over 3, since they would hop. A time that changes with energy would raise r. The fit and these sums took 3 s on 16 CPUs (Intel Xeon @ 2.80GHz).

For electrons, axes 1, 2 and 3 lie along (−0.31, 0.84, 0.44), (0.77, −0.05, 0.64) and [−2 −1 1].

| T (K) | Per cm³ | S₁ | S₂ | S₃ | A₂₃ | A₁₃ | A₁₂ | r₁ | r₂ | r₃ |
| --- | --- | --- | --- | --- | --- | --- | --- | --- | --- | --- |
| 300 | 10¹⁷ | 2.033 | 1.115 | 0.8652 | 0.9812 | 1.780 | 2.291 | 1.02 | 1.01 | 1.01 |
| 300 | 10¹⁹ | 1.999 | 1.093 | 0.8477 | 0.9435 | 1.716 | 2.208 | 1.02 | 1.01 | 1.01 |
| 300 | 10²⁰ | 1.745 | 0.9202 | 0.7211 | 0.6859 | 1.281 | 1.621 | 1.04 | 1.02 | 1.02 |
| 600 | 10¹⁷ | 1.662 | 0.8768 | 0.6913 | 0.6575 | 1.218 | 1.535 | 1.09 | 1.07 | 1.06 |
| 600 | 10¹⁹ | 1.641 | 0.8632 | 0.6814 | 0.6392 | 1.186 | 1.492 | 1.09 | 1.07 | 1.07 |
| 600 | 10²⁰ | 1.470 | 0.7554 | 0.6039 | 0.5019 | 0.9448 | 1.165 | 1.12 | 1.08 | 1.08 |
| 900 | 10¹⁷ | 1.314 | 0.6805 | 0.5455 | 0.4440 | 0.8305 | 1.025 | 1.22 | 1.18 | 1.19 |
| 900 | 10¹⁹ | 1.300 | 0.6723 | 0.5395 | 0.4346 | 0.8135 | 1.003 | 1.22 | 1.19 | 1.19 |
| 900 | 10²⁰ | 1.183 | 0.6050 | 0.4899 | 0.3603 | 0.6788 | 0.8249 | 1.26 | 1.21 | 1.22 |

### Limits

A mass's error bar is its largest change when a tenth of the k-points is left out of the fit. That covers the sampling alone, and not the functional or the model. Spin–orbit coupling is left out of S7, though heavy elements make up much of a band edge in the run that relaxed the cell, so that side's mass is uncertain. No Boltzmann mobility is given for holes. The holes' conductivity mass is over 3 electron masses, so they would go only about an atomic spacing between collisions, and band transport doesn't describe them. No Boltzmann mobility is given for electrons. It would need the static permittivity and the elastic constants of this cell from DFT. Whether the crystal can be doped is a question for its defects.

## Thermoelectric transport in RbMgAuBr4 (S7)

The bands are VASP's, in r²SCAN, with a Hubbard U where the polymorph has one.

The values are those of state S7, which stands for the polymorph. The bands, and any rates of scattering, are those of the calculation of the carriers.

### From the bands alone

The Seebeck coefficient S is the mean entropy that a carrier takes with it, over its charge. It depends on how the time between collisions changes with energy, and not on its size, so with few carriers, all of one kind, the bands nearly settle it. Rigid bands are filled to each doping. Two simple models show how much it hangs on the scattering: one time for all carriers, and a rate in proportion to the density of states, as sound waves give. σ/τ is the conductivity for each second of that one time. A mean S is tr(σS)/tr σ, in which each direction counts by its conductivity, so off-diagonal terms can put it outside the three entries shown. The second model's rate can turn the sign of S, which is that model's doing and no prediction. Where heat excites about as many carriers as the doping gives, electrons and holes cancel in S, which then hangs on the gap and on the ratio of their times.

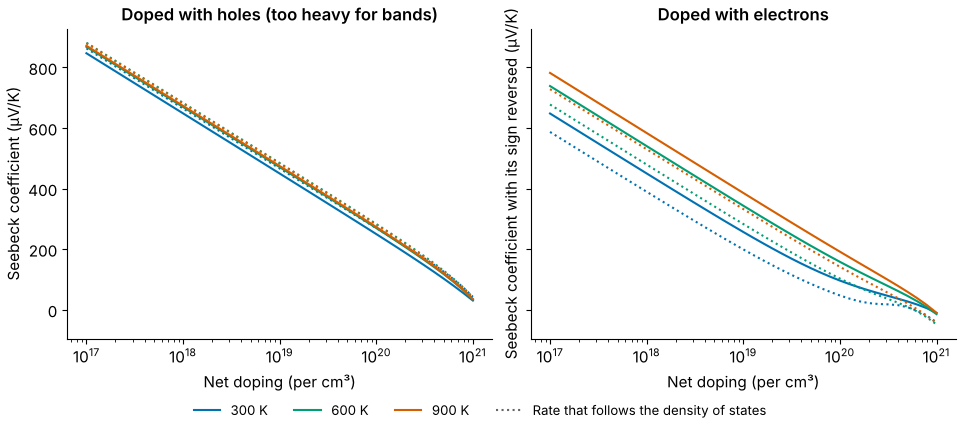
The Seebeck coefficient of RbMgAuBr4 (S7) from its bands alone, for grains side by side. Solid lines give every carrier the same time between collisions, and dotted ones a rate of scattering in proportion to the density of states. Where the carriers are too heavy for bands, the values are only formal.

With holes, which are too heavy for band transport, so that these are formal values, BoltzTraP2's sums give the following, with S in μV/K:

| T (K) | Net doping per cm³ | Fermi level into the band (eV) | S xx | S yy | S zz | Mean S | Mean S in the second model | σ/τ (S/(m s)) |
| --- | --- | --- | --- | --- | --- | --- | --- | --- |
| 300 | 10¹⁷ | −0.206 | +856 | +797 | +771 | +847 | +863 | 5.03×10¹⁴ |
| 300 | 3×10¹⁷ | −0.177 | +761 | +702 | +677 | +752 | +768 | 1.51×10¹⁵ |
| 300 | 10¹⁸ | −0.146 | +658 | +598 | +573 | +648 | +665 | 5.03×10¹⁵ |
| 300 | 3×10¹⁸ | −0.118 | +563 | +504 | +478 | +554 | +570 | 1.51×10¹⁶ |
| 300 | 10¹⁹ | −0.086 | +459 | +400 | +374 | +450 | +466 | 5.02×10¹⁶ |
| 300 | 3×10¹⁹ | −0.057 | +364 | +304 | +279 | +355 | +372 | 1.50×10¹⁷ |
| 300 | 10²⁰ | −0.023 | +258 | +198 | +172 | +250 | +270 | 4.93×10¹⁷ |
| 300 | 3×10²⁰ | +0.014 | +157 | +97 | +70 | +151 | +174 | 1.41×10¹⁸ |
| 300 | 10²¹ | +0.092 | +32 | −18 | −40 | +30 | +43 | 3.78×10¹⁸ |
| 600 | 10¹⁷ | −0.446 | +872 | +827 | +808 | +868 | +882 | 4.05×10¹⁴ |
| 600 | 3×10¹⁷ | −0.390 | +777 | +733 | +714 | +773 | +787 | 1.21×10¹⁵ |
| 600 | 10¹⁸ | −0.327 | +674 | +629 | +610 | +670 | +683 | 4.05×10¹⁵ |
| 600 | 3×10¹⁸ | −0.270 | +579 | +534 | +515 | +575 | +588 | 1.21×10¹⁶ |
| 600 | 10¹⁹ | −0.208 | +475 | +430 | +411 | +471 | +484 | 4.04×10¹⁶ |
| 600 | 3×10¹⁹ | −0.150 | +380 | +335 | +316 | +376 | +389 | 1.21×10¹⁷ |
| 600 | 10²⁰ | −0.084 | +274 | +229 | +210 | +270 | +283 | 3.96×10¹⁷ |
| 600 | 3×10²⁰ | −0.017 | +172 | +128 | +108 | +169 | +181 | 1.13×10¹⁸ |
| 600 | 10²¹ | +0.091 | +37 | 0 | −19 | +35 | +41 | 2.84×10¹⁸ |
| 900 | 10¹⁷ | −0.696 | +874 | +842 | +827 | +872 | +880 | 3.25×10¹⁴ |
| 900 | 3×10¹⁷ | −0.611 | +779 | +747 | +733 | +777 | +785 | 9.75×10¹⁴ |
| 900 | 10¹⁸ | −0.517 | +675 | +644 | +629 | +673 | +681 | 3.25×10¹⁵ |
| 900 | 3×10¹⁸ | −0.432 | +581 | +549 | +535 | +578 | +587 | 9.74×10¹⁵ |
| 900 | 10¹⁹ | −0.338 | +477 | +445 | +431 | +474 | +483 | 3.24×10¹⁶ |
| 900 | 3×10¹⁹ | −0.252 | +381 | +350 | +335 | +379 | +387 | 9.67×10¹⁶ |
| 900 | 10²⁰ | −0.155 | +275 | +244 | +229 | +273 | +281 | 3.16×10¹⁷ |
| 900 | 3×10²⁰ | −0.058 | +173 | +142 | +128 | +171 | +178 | 8.90×10¹⁷ |
| 900 | 10²¹ | +0.086 | +36 | +13 | +1 | +35 | +38 | 2.14×10¹⁸ |

With four different tenths of the k-points left out of the fit, the mean S at 300 K and 10¹⁹ holes per cm³ is +450.3, +449.7, +449.8 and +449.8.

With electrons, BoltzTraP2's sums give the following, with S in μV/K:

| T (K) | Net doping per cm³ | Fermi level into the band (eV) | S xx | S yy | S zz | Mean S | Mean S in the second model | σ/τ (S/(m s)) |
| --- | --- | --- | --- | --- | --- | --- | --- | --- |
| 300 | 10¹⁷ | −0.131 | −652 | −655 | −635 | −648 | −587 | 3.77×10¹⁵ |
| 300 | 3×10¹⁷ | −0.102 | −558 | −560 | −541 | −553 | −493 | 1.13×10¹⁶ |
| 300 | 10¹⁸ | −0.071 | −455 | −457 | −437 | −450 | −389 | 3.76×10¹⁶ |
| 300 | 3×10¹⁸ | −0.041 | −361 | −363 | −343 | −357 | −297 | 1.12×10¹⁷ |
| 300 | 10¹⁹ | −0.006 | −262 | −264 | −243 | −257 | −199 | 3.70×10¹⁷ |
| 300 | 3×10¹⁹ | +0.032 | −178 | −181 | −155 | −172 | −118 | 1.07×10¹⁸ |
| 300 | 10²⁰ | +0.092 | −104 | −109 | −68 | −96 | −47 | 3.18×10¹⁸ |
| 300 | 3×10²⁰ | +0.178 | −57 | −59 | +3 | −47 | −18 | 7.28×10¹⁸ |
| 300 | 10²¹ | +0.348 | −7 | +22 | +27 | +11 | +41 | 1.17×10¹⁹ |
| 600 | 10¹⁷ | −0.323 | −750 | −753 | −703 | −739 | −677 | 3.03×10¹⁵ |
| 600 | 3×10¹⁷ | −0.266 | −655 | −658 | −608 | −644 | −583 | 9.10×10¹⁵ |
| 600 | 10¹⁸ | −0.204 | −552 | −554 | −505 | −540 | −479 | 3.03×10¹⁶ |
| 600 | 3×10¹⁸ | −0.147 | −458 | −460 | −410 | −446 | −385 | 9.06×10¹⁶ |
| 600 | 10¹⁹ | −0.082 | −355 | −358 | −307 | −343 | −283 | 2.99×10¹⁷ |
| 600 | 3×10¹⁹ | −0.020 | −264 | −266 | −213 | −252 | −193 | 8.73×10¹⁷ |
| 600 | 10²⁰ | +0.061 | −171 | −172 | −112 | −158 | −103 | 2.66×10¹⁸ |
| 600 | 3×10²⁰ | +0.161 | −96 | −91 | −24 | −81 | −38 | 6.37×10¹⁸ |
| 600 | 10²¹ | +0.337 | −7 | +23 | +56 | +15 | +49 | 1.01×10¹⁹ |
| 900 | 10¹⁷ | −0.542 | −796 | −793 | −739 | −782 | −728 | 2.39×10¹⁵ |
| 900 | 3×10¹⁷ | −0.456 | −701 | −699 | −644 | −687 | −634 | 7.16×10¹⁵ |
| 900 | 10¹⁸ | −0.363 | −598 | −595 | −541 | −584 | −530 | 2.38×10¹⁶ |
| 900 | 3×10¹⁸ | −0.277 | −503 | −500 | −446 | −489 | −435 | 7.13×10¹⁶ |
| 900 | 10¹⁹ | −0.183 | −400 | −397 | −342 | −386 | −332 | 2.36×10¹⁷ |
| 900 | 3×10¹⁹ | −0.093 | −307 | −303 | −248 | −292 | −240 | 6.92×10¹⁷ |
| 900 | 10²⁰ | +0.014 | −207 | −202 | −144 | −192 | −142 | 2.14×10¹⁸ |
| 900 | 3×10²⁰ | +0.133 | −118 | −109 | −50 | −102 | −59 | 5.24×10¹⁸ |
| 900 | 10²¹ | +0.326 | −9 | +15 | +56 | +10 | +44 | 8.58×10¹⁸ |

With four different tenths of the k-points left out of the fit, the mean S at 300 K and 10¹⁹ electrons per cm³ is −256.9, −256.7, −256.6 and −256.6.

### Limits

The error bar on a Seebeck coefficient from the bands alone is its largest change when a tenth of the k-points is left out of the fit. That covers the sampling alone, and not the functional or the model. Spin–orbit coupling is left out of S7, though heavy elements make up much of a band edge in the run that relaxed the cell, so that side's mass is uncertain. No power factor is given for holes. The holes' conductivity mass is over 3 electron masses, so they would go only about an atomic spacing between collisions, and band transport doesn't describe them. No power factor is given for electrons. It would need the static permittivity and the elastic constants of this cell from DFT. The holes are so heavy that they may hop, and the Seebeck coefficient of a band then doesn't apply. The bands are taken as rigid, and as they are at 0 K. Whether the crystal can be doped so far, or survives these temperatures, isn't decided here.
